# Simulated properties of Na15TaVSbO15, polymorph F3

The nominal charges in Na15TaVSbO15 are Na +1, Ta +5, V +5, Sb +5 and O -2. A structure search gave the polymorphs and their orderings their names. “The learned potential” is the interatomic potential of that search. Our DFT code, like VASP, is a plane-wave DFT code. These logs supplement a report on the compound, whose other calculations supply the inputs that aren't derived here.

F3-1, one ordering of polymorph F3, as relaxed in r²SCAN+rVV10 with no U, in fractional coordinates:
P1; a 5.671, b 9.614, c 9.706, α 61.5, β 74.5, γ 74.1
Na 0.761 0.591 0.933
Na 0.286 0.459 0.092
Na 0.108 0.972 0.261
Na 0.404 0.655 0.239
Na 0.369 0.970 0.948
Na 0.413 0.259 0.642
Na 0.926 0.128 0.773
Na 0.584 0.445 0.782
Na 0.104 0.282 0.948
Na 0.075 0.624 0.621
Na 0.930 0.789 0.098
Na 0.568 0.797 0.427
Na 0.277 0.109 0.437
Na 0.765 0.972 0.566
Na 0.842 0.263 0.254
Ta 0.325 0.783 0.756
V 0.857 0.427 0.474
Sb 0.604 0.119 0.103
O 0.958 0.042 0.030
O 0.023 0.532 0.292
O 0.252 0.199 0.178
O 0.841 0.239 0.501
O 0.554 0.524 0.492
O 0.650 0.710 0.683
O 0.522 0.192 0.882
O 0.687 0.341 0.033
O 0.523 0.894 0.173
O 0.686 0.042 0.322
O 0.995 0.400 0.624
O 0.175 0.859 0.566
O 0.328 0.008 0.700
O 0.164 0.593 0.849
O 0.358 0.723 0.978
Na has 4 to 6 O at 2.21–2.59 Å; Ta has 5 O at 1.86–2.00 Å; V has 4 O at 1.71–1.72 Å; Sb has 6 O at 2.00–2.08 Å.
By those neighbours, the Na polyhedra share corners and edges with one another and form a three-dimensional network; no two Ta share an anion; no two V share an anion; no two Sb share an anion. All the bonds between cations and anions together form a three-dimensional network.

A calculation below may use another cell or other axes, or relax the structure again.

## Charges and bonding of Na15TaVSbO15 in polymorph F3

Values are for ordering F3-1 (P1) alone. It stands for 100% of this polymorph's weight at 300 K, which includes any orderings that have no DFT of their own.

Bader's analysis divides space at the surfaces across which the electron density has no gradient, so that each nucleus has a basin. The basins were found in the density of all electrons, rebuilt from the projector-augmented waves, with the weights of Yu and Trinkle in critic2. The smooth valence density was then added up in them, since a grid can't resolve the cusps at the nuclei.

The cell has 33 atoms, and these vectors in Å, which fix the axes x, y and z and all fractional coordinates: a₁ = (5.6709, 0.0067, 0.0039); a₂ = (2.6246, 9.2489, -0.0051); a₃ = (2.5764, 4.0872, 8.4178). The density is that of r²SCAN+rVV10 in VASP at 600 eV, on a 4×3×3 mesh of k-points, and is tabulated on a grid of 96×162×162 points.

```
       N       E                     dE             d eps       ncg     rms          rms(c)
DAV:   1    -0.303512776447E+03   -0.30351E+03   -0.19591E+01  9808   0.620E+01    0.442E+01
DAV:   2    -0.296117755920E+03    0.73950E+01   -0.15170E+01  9792   0.425E+01    0.280E+01
DAV:   3    -0.296209193694E+03   -0.91438E-01   -0.77024E+00  9664   0.359E+01    0.201E+01
DAV:   4    -0.295182592922E+03    0.10266E+01   -0.25645E+00  9760   0.210E+01    0.486E+00
DAV:   5    -0.294806506363E+03    0.37609E+00   -0.46054E-01  9912   0.820E+00    0.839E-01
DAV:   6    -0.294809996690E+03   -0.34903E-02   -0.82244E-02  9664   0.152E+00    0.401E-01
DAV:   7    -0.294809138018E+03    0.85867E-03   -0.10737E-02 10148   0.521E-01    0.107E-01
DAV:   8    -0.294809562832E+03   -0.42481E-03   -0.14353E-03  9020   0.312E-01    0.197E-01
DAV:   9    -0.294809013962E+03    0.54887E-03   -0.49776E-04  7236   0.279E-01    0.663E-02
DAV:  10    -0.294808921456E+03    0.92506E-04   -0.38538E-04  7664   0.156E-01    0.375E-02
DAV:  11    -0.294808910478E+03    0.10978E-04   -0.32101E-05  5980   0.571E-02    0.243E-02
DAV:  12    -0.294808915803E+03   -0.53250E-05   -0.17292E-05  5400   0.460E-02
   1 F= -.29480892E+03 E0= -.29480892E+03  d E =-.109897E-24
```

This is critic2's table, with the atoms in order of atomic number. Volumes are in bohr³, each of 0.14818 Å³. The last column has the valence electrons in each basin, and the columns cp, ncp and mult, which label the sites, aren't used. Nor are Pop and Lap, the sums of the whole density and its Laplacian, which the cusps spoil.

```
* Integrated atomic properties
# Integrable properties 1 to 4
# Id   cp   ncp   Name  Z   mult     Volume            Pop             Lap          electrons
  1    1    1      O    8   --   1.13451507E+02  9.44733882E+00 -1.28130524E+00  7.42894747E+00
  2    2    2      O    8   --   1.59038427E+02  9.20971878E+00 -9.21387053E-01  7.21513363E+00
  3    3    3      O    8   --   1.10234657E+02  9.44626144E+00  1.02668766E+00  7.42860931E+00
  4    4    4      O    8   --   1.25385627E+02  9.21997679E+00 -4.73382197E+00  7.21026301E+00
  5    5    5      O    8   --   1.31582989E+02  9.20985476E+00  8.03562090E-01  7.20407341E+00
  6    6    6      O    8   --   1.12104619E+02  9.30354367E+00 -4.17579549E-01  7.30344406E+00
  7    7    7      O    8   --   1.18421127E+02  9.53203876E+00  3.10924748E+00  7.45074825E+00
  8    8    8      O    8   --   1.22776089E+02  9.46778978E+00  2.02518539E+00  7.46116822E+00
  9    9    9      O    8   --   1.24116845E+02  9.49527562E+00  3.00890490E+00  7.46233125E+00
  10   10   10     O    8   --   1.20811238E+02  9.49046380E+00  3.00135455E+00  7.45147252E+00
  11   11   11     O    8   --   1.25404678E+02  9.19218712E+00  1.86117581E+00  7.19877677E+00
  12   12   12     O    8   --   1.24121861E+02  9.42092230E+00 -3.81703735E-01  7.40817826E+00
  13   13   13     O    8   --   1.26020827E+02  9.39977508E+00  5.28184449E+00  7.41215009E+00
  14   14   14     O    8   --   1.29271364E+02  9.41546226E+00 -8.92043154E-01  7.41345459E+00
  15   15   15     O    8   --   1.26625695E+02  9.42388410E+00  5.35028198E-01  7.43107135E+00
  16   16   16     Na   11  --   6.43346810E+01  1.03066792E+01  6.04839170E-01  6.16212444E+00
  17   17   17     Na   11  --   5.75171360E+01  1.01021559E+01  1.37771428E-01  6.15831689E+00
  18   18   18     Na   11  --   6.11819006E+01  1.01080803E+01 -2.73349124E-01  6.16762233E+00
  19   19   19     Na   11  --   7.25638009E+01  1.01712906E+01 -1.39761193E+00  6.13964288E+00
  20   20   20     Na   11  --   5.52329147E+01  1.01022612E+01  1.24151519E-01  6.16670370E+00
  21   21   21     Na   11  --   6.11992877E+01  1.01907910E+01 -1.64204947E+00  6.14086292E+00
  22   22   22     Na   11  --   5.93911272E+01  1.02147429E+01 -1.23075680E-01  6.15549977E+00
  23   23   23     Na   11  --   5.34553584E+01  1.02479649E+01 -1.02427718E+00  6.15395040E+00
  24   24   24     Na   11  --   5.70384686E+01  1.01322277E+01  4.70014310E-01  6.15805932E+00
  25   25   25     Na   11  --   6.22892405E+01  1.01745964E+01  2.84128333E-02  6.14241433E+00
  26   26   26     Na   11  --   6.70688923E+01  1.02264014E+01  9.11605999E-01  6.15681780E+00
  27   27   27     Na   11  --   5.72581438E+01  1.01319773E+01 -7.33542743E-01  6.15717955E+00
  28   28   28     Na   11  --   5.90784302E+01  1.00859042E+01 -3.51429121E-01  6.15468779E+00
  29   29   29     Na   11  --   5.96998398E+01  1.00652790E+01  6.20692432E-01  6.14671009E+00
  30   30   30     Na   11  --   6.31212395E+01  1.01424553E+01 -4.59125294E-01  6.16451303E+00
  31   31   31     V    23  --   5.42814121E+01  2.10614986E+01  2.71278290E+00  1.08385880E+01
  32   32   32     Sb   51  --   6.49036099E+01  4.87424864E+01 -6.82574871E+00  1.20923427E+01
  33   33   33     Ta   73  --   7.99031840E+01  6.80778410E+01 -4.80521119E+00  1.02641431E+01
------------------------------------------------------------------------------------------------
  Sum                            2.97888622E+03  4.30959126E+02  1.41557877E-11  2.36000001E+02
```

critic2 took 10.3 s, reading the grids included, with 16 threads (Intel(R) Xeon(R) Processor).

The basins hold 236.000 of the cell's 236 valence electrons, and fill 441.43 of its 441.43 Å³. An atom's charge is the valence count that the calculation gives it, less the electrons N in its basin. Its radius is that of a sphere of the basin's volume.

| Site | Atoms | Fractional position | Valence | N | Charge (e) | Volume (Å³) | Radius (Å) |
| --- | --- | --- | --- | --- | --- | --- | --- |
| Na1 | 1 | 0.761 0.591 0.933 | 7 | 6.162 | +0.838 | 9.53 | 1.32 |
| Na2 | 1 | 0.286 0.459 0.092 | 7 | 6.158 | +0.842 | 8.52 | 1.27 |
| Na3 | 1 | 0.108 0.972 0.261 | 7 | 6.168 | +0.832 | 9.07 | 1.29 |
| Na4 | 1 | 0.404 0.655 0.239 | 7 | 6.140 | +0.860 | 10.75 | 1.37 |
| Na5 | 1 | 0.369 0.970 0.948 | 7 | 6.167 | +0.833 | 8.18 | 1.25 |
| Na6 | 1 | 0.413 0.259 0.642 | 7 | 6.141 | +0.859 | 9.07 | 1.29 |
| Na7 | 1 | 0.926 0.128 0.773 | 7 | 6.155 | +0.845 | 8.80 | 1.28 |
| Na8 | 1 | 0.584 0.445 0.782 | 7 | 6.154 | +0.846 | 7.92 | 1.24 |
| Na9 | 1 | 0.104 0.282 0.948 | 7 | 6.158 | +0.842 | 8.45 | 1.26 |
| Na10 | 1 | 0.075 0.624 0.621 | 7 | 6.142 | +0.858 | 9.23 | 1.30 |
| Na11 | 1 | 0.930 0.789 0.098 | 7 | 6.157 | +0.843 | 9.94 | 1.33 |
| Na12 | 1 | 0.568 0.797 0.427 | 7 | 6.157 | +0.843 | 8.48 | 1.27 |
| Na13 | 1 | 0.277 0.109 0.437 | 7 | 6.155 | +0.845 | 8.75 | 1.28 |
| Na14 | 1 | 0.765 0.972 0.566 | 7 | 6.147 | +0.853 | 8.85 | 1.28 |
| Na15 | 1 | 0.842 0.263 0.254 | 7 | 6.165 | +0.835 | 9.35 | 1.31 |
| Ta | 1 | 0.325 0.783 0.756 | 13 | 10.264 | +2.736 | 11.84 | 1.41 |
| V | 1 | 0.857 0.427 0.474 | 13 | 10.839 | +2.161 | 8.04 | 1.24 |
| Sb | 1 | 0.604 0.119 0.103 | 15 | 12.092 | +2.908 | 9.62 | 1.32 |
| O1 | 1 | 0.958 0.042 0.030 | 6 | 7.429 | -1.429 | 16.81 | 1.59 |
| O2 | 1 | 0.023 0.532 0.292 | 6 | 7.215 | -1.215 | 23.57 | 1.78 |
| O3 | 1 | 0.252 0.199 0.178 | 6 | 7.429 | -1.429 | 16.34 | 1.57 |
| O4 | 1 | 0.841 0.239 0.501 | 6 | 7.210 | -1.210 | 18.58 | 1.64 |
| O5 | 1 | 0.554 0.524 0.492 | 6 | 7.204 | -1.204 | 19.50 | 1.67 |
| O6 | 1 | 0.650 0.710 0.683 | 6 | 7.303 | -1.303 | 16.61 | 1.58 |
| O7 | 1 | 0.522 0.192 0.882 | 6 | 7.451 | -1.451 | 17.55 | 1.61 |
| O8 | 1 | 0.687 0.341 0.033 | 6 | 7.461 | -1.461 | 18.19 | 1.63 |
| O9 | 1 | 0.523 0.894 0.173 | 6 | 7.462 | -1.462 | 18.39 | 1.64 |
| O10 | 1 | 0.686 0.042 0.322 | 6 | 7.452 | -1.452 | 17.90 | 1.62 |
| O11 | 1 | 0.995 0.400 0.624 | 6 | 7.199 | -1.199 | 18.58 | 1.64 |
| O12 | 1 | 0.175 0.859 0.566 | 6 | 7.408 | -1.408 | 18.39 | 1.64 |
| O13 | 1 | 0.328 0.008 0.700 | 6 | 7.412 | -1.412 | 18.67 | 1.65 |
| O14 | 1 | 0.164 0.593 0.849 | 6 | 7.413 | -1.413 | 19.16 | 1.66 |
| O15 | 1 | 0.358 0.723 0.978 | 6 | 7.431 | -1.431 | 18.76 | 1.65 |

For an error bar the charges were found again in r²SCAN with lighter settings: 500 eV, a 2×2×2 mesh, a grid of 80×144×144 points and no rVV10.

```
* Integrated atomic properties
# Integrable properties 1 to 4
# Id   cp   ncp   Name  Z   mult     Volume            Pop             Lap          electrons
  1    1    1      O    8   --   1.13459237E+02  9.42852432E+00 -6.30867664E-01  7.42920591E+00
  2    2    2      O    8   --   1.58682186E+02  9.20463884E+00  3.06250665E-01  7.21061056E+00
  3    3    3      O    8   --   1.09936971E+02  9.42285472E+00  1.92224774E+00  7.42805332E+00
  4    4    4      O    8   --   1.25407673E+02  9.19401452E+00 -1.72270440E+00  7.20677689E+00
  5    5    5      O    8   --   1.31400278E+02  9.17297974E+00 -8.95802449E-01  7.20085990E+00
  6    6    6      O    8   --   1.11846271E+02  9.30825454E+00  9.05067694E-01  7.30146022E+00
  7    7    7      O    8   --   1.18225304E+02  9.44628799E+00  3.89086170E+00  7.45139632E+00
  8    8    8      O    8   --   1.22470348E+02  9.53476906E+00  2.08662340E+00  7.46203591E+00
  9    9    9      O    8   --   1.23863044E+02  9.46921042E+00  2.55377040E+00  7.46366416E+00
  10   10   10     O    8   --   1.20526567E+02  9.46440964E+00  3.53752758E+00  7.45228239E+00
  11   11   11     O    8   --   1.25103935E+02  9.16727033E+00  1.59824329E+00  7.19426691E+00
  12   12   12     O    8   --   1.23697616E+02  9.42678058E+00 -1.37845222E+00  7.40768447E+00
  13   13   13     O    8   --   1.26075450E+02  9.45469226E+00  3.41747209E+00  7.41253399E+00
  14   14   14     O    8   --   1.28837567E+02  9.41242231E+00  1.34957818E+00  7.41270201E+00
  15   15   15     O    8   --   1.26542587E+02  9.43841569E+00  6.92651961E+00  7.43171549E+00
  16   16   16     Na   11  --   6.42963444E+01  1.02093905E+01 -1.05012176E+00  6.16112676E+00
  17   17   17     Na   11  --   5.78118306E+01  1.03642420E+01  1.35627166E-01  6.15912700E+00
  18   18   18     Na   11  --   6.09690796E+01  1.00611151E+01 -8.74317065E-01  6.16603582E+00
  19   19   19     Na   11  --   7.29401095E+01  1.00351507E+01 -6.08975840E-01  6.13936144E+00
  20   20   20     Na   11  --   5.55610824E+01  1.00307571E+01 -1.31701103E+00  6.16732100E+00
  21   21   21     Na   11  --   6.12702966E+01  1.01248950E+01 -1.19797939E+00  6.14050777E+00
  22   22   22     Na   11  --   5.94795591E+01  1.01313494E+01  1.32230336E-01  6.15541947E+00
  23   23   23     Na   11  --   5.36844349E+01  1.00923019E+01 -5.45411360E-01  6.15459123E+00
  24   24   24     Na   11  --   5.69949150E+01  1.00405841E+01 -2.01346939E-01  6.15706246E+00
  25   25   25     Na   11  --   6.24646565E+01  1.01483845E+01 -1.73266846E+00  6.14254933E+00
  26   26   26     Na   11  --   6.71414033E+01  1.00921320E+01  5.12097951E-01  6.15610920E+00
  27   27   27     Na   11  --   5.77081785E+01  1.00301875E+01 -3.03524087E-01  6.15820312E+00
  28   28   28     Na   11  --   5.92978570E+01  1.02749923E+01 -7.96960909E-01  6.15503679E+00
  29   29   29     Na   11  --   5.97059862E+01  1.00859843E+01  8.02746270E-01  6.14611365E+00
  30   30   30     Na   11  --   6.35077592E+01  1.00486667E+01 -3.08196377E-01  6.16447500E+00
  31   31   31     V    23  --   5.45759001E+01  1.99392371E+01  2.96812481E-01  1.08535066E+01
  32   32   32     Sb   51  --   6.49930398E+01  4.70845063E+01 -8.76045563E+00  1.20914676E+01
  33   33   33     Ta   73  --   8.04087499E+01  7.08367613E+01 -8.04888096E+00  1.02667404E+01
------------------------------------------------------------------------------------------------
  Sum                            2.97888622E+03  4.30176163E+02 -1.21289645E-11  2.36000003E+02
```

critic2 took 3.3 s, reading the grids included, with 16 threads (Intel(R) Xeon(R) Processor).

Then they were found with those settings in the hybrid HSE06.

```
       N       E                     dE             d eps       ncg     rms          rms(c)
DAV:   1    -0.221271878454E+03   -0.22127E+03   -0.31303E+00  2985   0.135E+01    0.107E+02
DAV:   2    -0.221249338638E+03    0.22540E-01   -0.36733E-01  3885   0.480E+00    0.106E+02
DAV:   3    -0.221256812428E+03   -0.74738E-02   -0.51049E-02  3690   0.159E+00    0.993E+01
DAV:   4    -0.221253256483E+03    0.35559E-02   -0.10361E-02  3405   0.734E-01    0.814E+01
DAV:   5    -0.221253829476E+03   -0.57299E-03   -0.55382E-03  3450   0.508E-01    0.666E+01
DAV:   6    -0.221254146896E+03   -0.31742E-03   -0.96059E-04  1965   0.301E-01    0.522E+01
DAV:   7    -0.221254440434E+03   -0.29354E-03   -0.90292E-04  1935   0.283E-01    0.424E+01
DAV:   8    -0.221254684563E+03   -0.24413E-03   -0.41543E-04  1620   0.229E-01    0.330E+01
DAV:   9    -0.221254849420E+03   -0.16486E-03   -0.38142E-04  1560   0.220E-01    0.260E+01
DAV:  10    -0.221254973938E+03   -0.12452E-03   -0.30890E-04  1425   0.206E-01    0.207E+01
DAV:  11    -0.221255067458E+03   -0.93520E-04   -0.31146E-04  1485   0.191E-01    0.167E+01
DAV:  12    -0.221255142094E+03   -0.74637E-04   -0.27088E-04  1440   0.186E-01    0.136E+01
DAV:  13    -0.221255197249E+03   -0.55155E-04   -0.19906E-04  1380   0.176E-01    0.108E+01
DAV:  14    -0.221255236482E+03   -0.39233E-04   -0.14670E-04  1350   0.170E-01
   1 F= -.22125524E+03 E0= -.22125524E+03  d E =-.124445E-31
```

```
* Integrated atomic properties
# Integrable properties 1 to 4
# Id   cp   ncp   Name  Z   mult     Volume            Pop             Lap          electrons
  1    1    1      O    8   --   1.13120900E+02  9.43191468E+00 -6.22118327E-01  7.43213984E+00
  2    2    2      O    8   --   1.58991014E+02  9.21781465E+00  3.12850291E-01  7.22415403E+00
  3    3    3      O    8   --   1.09634414E+02  9.42550984E+00  1.85400442E+00  7.43024694E+00
  4    4    4      O    8   --   1.25309663E+02  9.20695266E+00 -1.74339015E+00  7.21974146E+00
  5    5    5      O    8   --   1.31285936E+02  9.18636099E+00 -8.84633597E-01  7.21424541E+00
  6    6    6      O    8   --   1.11756192E+02  9.31795811E+00  8.99245961E-01  7.31107467E+00
  7    7    7      O    8   --   1.17907247E+02  9.45035419E+00  3.97219655E+00  7.45503924E+00
  8    8    8      O    8   --   1.21980642E+02  9.53820459E+00  2.31747975E+00  7.46512939E+00
  9    9    9      O    8   --   1.23397777E+02  9.47364842E+00  2.75363389E+00  7.46776864E+00
  10   10   10     O    8   --   1.20107659E+02  9.46811626E+00  3.56067012E+00  7.45560440E+00
  11   11   11     O    8   --   1.25020901E+02  9.18047414E+00  1.61571538E+00  7.20746524E+00
  12   12   12     O    8   --   1.23552422E+02  9.43603180E+00 -1.49599873E+00  7.41684495E+00
  13   13   13     O    8   --   1.25932542E+02  9.46374016E+00  3.08195236E+00  7.42154662E+00
  14   14   14     O    8   --   1.28696719E+02  9.42107046E+00  1.29937558E+00  7.42131881E+00
  15   15   15     O    8   --   1.26310997E+02  9.44727268E+00  6.58169256E+00  7.44056643E+00
  16   16   16     Na   11  --   6.47085361E+01  1.02098948E+01 -1.04607931E+00  6.16179852E+00
  17   17   17     Na   11  --   5.79934464E+01  1.03645794E+01  1.34703398E-01  6.15943720E+00
  18   18   18     Na   11  --   6.12683791E+01  1.00607122E+01 -8.27942659E-01  6.16563007E+00
  19   19   19     Na   11  --   7.34090035E+01  1.00342173E+01 -5.95577509E-01  6.13875389E+00
  20   20   20     Na   11  --   5.57621827E+01  1.00315263E+01 -1.22338807E+00  6.16801227E+00
  21   21   21     Na   11  --   6.15303015E+01  1.01252675E+01 -1.17620003E+00  6.14093906E+00
  22   22   22     Na   11  --   5.98161253E+01  1.01317331E+01  1.30410864E-01  6.15583235E+00
  23   23   23     Na   11  --   5.38184600E+01  1.00932863E+01 -5.08960978E-01  6.15545841E+00
  24   24   24     Na   11  --   5.72535565E+01  1.00408522E+01 -1.50764940E-01  6.15722121E+00
  25   25   25     Na   11  --   6.28357773E+01  1.01486522E+01 -1.71865584E+00  6.14297009E+00
  26   26   26     Na   11  --   6.75789615E+01  1.00916089E+01  4.99916432E-01  6.15578438E+00
  27   27   27     Na   11  --   5.79210858E+01  1.00308827E+01 -2.28823649E-01  6.15886972E+00
  28   28   28     Na   11  --   5.95806117E+01  1.02753906E+01 -7.79483450E-01  6.15542207E+00
  29   29   29     Na   11  --   6.00191746E+01  1.00866983E+01  7.91526149E-01  6.14687770E+00
  30   30   30     Na   11  --   6.38154712E+01  1.00487491E+01 -2.75523980E-01  6.16456665E+00
  31   31   31     V    23  --   5.42262292E+01  1.98782414E+01  3.03357956E-01  1.07934738E+01
  32   32   32     Sb   51  --   6.47323463E+01  4.70698804E+01 -9.51698271E+00  1.20769006E+01
  33   33   33     Ta   73  --   7.96115425E+01  7.07890201E+01 -7.31420772E+00  1.02191691E+01
------------------------------------------------------------------------------------------------
  Sum                            2.97888622E+03  4.30176617E+02  1.17426069E-11  2.36000003E+02
```

The error bar is the root of the sum of the squares of the two changes in each element's mean. It covers the settings and the choice between these two functionals, and not the choice of how to divide space.

| Element | First run (e) | Lighter settings (e) | HSE06 (e) | ± |
| --- | --- | --- | --- | --- |
| Na | +0.845 | +0.845 | +0.845 | 0.000 |
| Ta | +2.736 | +2.733 | +2.781 | 0.048 |
| V | +2.161 | +2.146 | +2.207 | 0.062 |
| Sb | +2.908 | +2.909 | +2.923 | 0.015 |
| O | -1.365 | -1.364 | -1.372 | 0.008 |

Hirshfeld's rule divides space otherwise. It shares the density at each point among the atoms in proportion to their free, neutral densities, and usually gives smaller charges. Here it was applied to the smooth valence density of the first run.

```
* Integrated atomic properties
# Integrable properties 1 to 4
# Id   cp   ncp   Name  Z   mult     Volume            Pop             Lap          electrons
  1    1    1      O    8   --   6.12964006E+01  8.44987378E+00 -2.37835475E+00  6.42989649E+00
  2    2    2      O    8   --   6.94904831E+01  8.33896898E+00 -2.09587529E+00  6.34651330E+00
  3    3    3      O    8   --   6.07948156E+01  8.45586878E+00 -2.36385883E+00  6.43688882E+00
  4    4    4      O    8   --   6.48906742E+01  8.34909681E+00 -2.14547026E+00  6.34199611E+00
  5    5    5      O    8   --   6.73010034E+01  8.34578464E+00 -2.14513997E+00  6.34248336E+00
  6    6    6      O    8   --   6.14544418E+01  8.35673539E+00 -2.30331192E+00  6.34982178E+00
  7    7    7      O    8   --   6.22320031E+01  8.52773263E+00 -2.37823254E+00  6.44568980E+00
  8    8    8      O    8   --   6.23273935E+01  8.45773805E+00 -2.37129339E+00  6.45045683E+00
  9    9    9      O    8   --   6.37487422E+01  8.49294397E+00 -2.34975886E+00  6.45948051E+00
  10   10   10     O    8   --   6.22726796E+01  8.48514725E+00 -2.37466270E+00  6.44509910E+00
  11   11   11     O    8   --   6.52497555E+01  8.32853202E+00 -2.13652990E+00  6.33766189E+00
  12   12   12     O    8   --   6.30680663E+01  8.43739672E+00 -2.34255232E+00  6.42131791E+00
  13   13   13     O    8   --   6.36515061E+01  8.40962061E+00 -2.36824839E+00  6.41851840E+00
  14   14   14     O    8   --   6.34357628E+01  8.42380423E+00 -2.34665821E+00  6.41841940E+00
  15   15   15     O    8   --   6.37178531E+01  8.43508719E+00 -2.34219941E+00  6.43956158E+00
  16   16   16     Na   11  --   1.10779322E+02  1.08453669E+01  1.25923506E+00  6.69631983E+00
  17   17   17     Na   11  --   1.05808416E+02  1.06857517E+01  1.42078112E+00  6.73814135E+00
  18   18   18     Na   11  --   1.00215833E+02  1.06787012E+01  1.41932812E+00  6.73440375E+00
  19   19   19     Na   11  --   1.24387811E+02  1.06808354E+01  1.26922233E+00  6.64868958E+00
  20   20   20     Na   11  --   1.00325002E+02  1.07011911E+01  1.44195978E+00  6.76092009E+00
  21   21   21     Na   11  --   1.09576625E+02  1.07402487E+01  1.36400796E+00  6.68993606E+00
  22   22   22     Na   11  --   1.02206935E+02  1.07833989E+01  1.35496117E+00  6.72151185E+00
  23   23   23     Na   11  --   9.26605211E+01  1.08414291E+01  1.43421606E+00  6.74361454E+00
  24   24   24     Na   11  --   9.63072635E+01  1.07193428E+01  1.49086432E+00  6.74161738E+00
  25   25   25     Na   11  --   1.08842242E+02  1.07287708E+01  1.38205200E+00  6.69386697E+00
  26   26   26     Na   11  --   1.15174841E+02  1.07653247E+01  1.28458854E+00  6.69286326E+00
  27   27   27     Na   11  --   1.00641527E+02  1.07143866E+01  1.39396694E+00  6.73551972E+00
  28   28   28     Na   11  --   1.02334872E+02  1.06651585E+01  1.41484780E+00  6.73026034E+00
  29   29   29     Na   11  --   1.06753620E+02  1.06291170E+01  1.38758989E+00  6.70679648E+00
  30   30   30     Na   11  --   1.07325684E+02  1.06913262E+01  1.32213945E+00  6.71094688E+00
  31   31   31     V    23  --   1.43805164E+02  2.26797710E+01  3.73822509E+00  1.24441635E+01
  32   32   32     Sb   51  --   1.36190990E+02  5.09665731E+01  5.14757891E+00  1.43464609E+01
  33   33   33     Ta   73  --   1.60617966E+02  7.01481016E+01  4.91658220E+00  1.23801635E+01
------------------------------------------------------------------------------------------------
  Sum                            2.97888622E+03  4.30959126E+02  6.16768858E-11  2.36000001E+02
```

critic2 took 38.0 s, reading the grids included, with 16 threads (Intel(R) Xeon(R) Processor).

| Element | Valence | Mean N | Hirshfeld charge (e) | Bader charge (e) |
| --- | --- | --- | --- | --- |
| Na | 7 | 6.716 | +0.284 | +0.845 |
| Ta | 13 | 12.380 | +0.620 | +2.736 |
| V | 13 | 12.444 | +0.556 | +2.161 |
| Sb | 15 | 14.347 | +0.653 | +2.908 |
| O | 6 | 6.406 | -0.406 | -1.365 |

The nominal charges are oxidation states that were assumed with the composition, and not calculated, so they need not be this structure's. Against them the mean Bader charges are Na +0.84 for +1 (84%), Ta +2.74 for +5 (55%), V +2.16 for +5 (43%), Sb +2.91 for +5 (58%) and O -1.37 for -2 (68%).

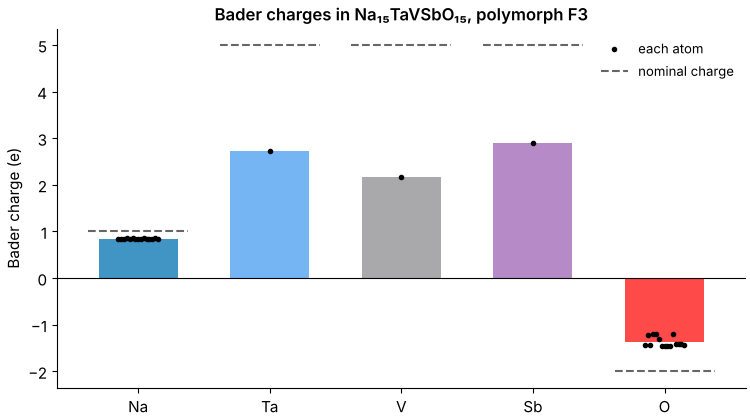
The Bader charge of each atom (dots) and each element's mean (bars), with the assumed nominal charges (dashed).

Neighbours are pairs with no third atom in the sphere that they span, and within 1.2 times either atom's nearest distance, with each distance scaled by the two covalent radii. A contact with under a fifth of the density of the densest one between the same elements is left out, as is one whose line dips twice. Along each pair's straight line the density of all electrons was interpolated, and its least value found. That lies close to the bond critical point of an unbent bond. It is low where closed shells touch, and higher where electrons are shared. Its place divides the distance into two radii.

| Pair | Distance (Å) | In the cell | Least density (e/Å³) | First radius (Å) | Second radius (Å) |
| --- | --- | --- | --- | --- | --- |
| V–O2 | 1.714 | 1 | 1.357 | 0.87 | 0.84 |
| V–O11 | 1.718 | 1 | 1.336 | 0.88 | 0.84 |
| V–O4 | 1.722 | 1 | 1.322 | 0.88 | 0.84 |
| V–O5 | 1.722 | 1 | 1.325 | 0.88 | 0.84 |
| Ta–O6 | 1.859 | 1 | 1.233 | 0.99 | 0.87 |
| Ta–O14 | 1.968 | 1 | 0.946 | 1.04 | 0.92 |
| Ta–O13 | 1.968 | 1 | 0.943 | 1.04 | 0.92 |
| Ta–O12 | 1.969 | 1 | 0.942 | 1.04 | 0.93 |
| Ta–O15 | 1.997 | 1 | 0.876 | 1.04 | 0.96 |
| Sb–O1 | 2.002 | 1 | 0.821 | 1.02 | 0.98 |
| Sb–O3 | 2.008 | 1 | 0.808 | 1.02 | 0.98 |
| Sb–O10 | 2.034 | 1 | 0.759 | 1.04 | 1.00 |
| Sb–O7 | 2.054 | 1 | 0.732 | 1.05 | 1.01 |
| Sb–O8 | 2.058 | 1 | 0.726 | 1.05 | 1.01 |
| Sb–O9 | 2.081 | 1 | 0.685 | 1.04 | 1.04 |
| Na1–O14 | 2.215 | 1 | 0.198 | 1.00 | 1.22 |
| Na11–O1 | 2.231 | 1 | 0.198 | 1.00 | 1.23 |
| Na8–O7 | 2.240 | 1 | 0.194 | 1.01 | 1.23 |
| Na1–O8 | 2.241 | 1 | 0.181 | 1.01 | 1.23 |
| Na12–O9 | 2.243 | 1 | 0.192 | 1.01 | 1.23 |
| Na15–O8 | 2.243 | 1 | 0.194 | 1.01 | 1.23 |
| Na3–O3 | 2.247 | 1 | 0.192 | 1.01 | 1.24 |
| Na15–O3 | 2.247 | 1 | 0.177 | 1.01 | 1.24 |
| Na10–O12 | 2.255 | 1 | 0.182 | 1.01 | 1.24 |
| Na15–O10 | 2.257 | 1 | 0.188 | 1.02 | 1.24 |
| Na7–O1 | 2.258 | 1 | 0.185 | 1.02 | 1.24 |
| Na10–O14 | 2.260 | 1 | 0.180 | 1.02 | 1.24 |
| Na5–O15 | 2.261 | 1 | 0.177 | 1.02 | 1.24 |
| Na14–O10 | 2.263 | 1 | 0.169 | 1.02 | 1.24 |
| Na13–O3 | 2.265 | 1 | 0.182 | 1.02 | 1.25 |
| Na2–O3 | 2.268 | 1 | 0.179 | 1.02 | 1.25 |
| Na5–O7 | 2.269 | 1 | 0.180 | 1.02 | 1.25 |
| Na2–O14 | 2.275 | 1 | 0.171 | 1.02 | 1.25 |
| Na13–O12 | 2.279 | 1 | 0.170 | 1.03 | 1.25 |
| Na5–O9 | 2.280 | 1 | 0.175 | 1.03 | 1.25 |
| Na14–O12 | 2.280 | 1 | 0.168 | 1.03 | 1.25 |
| Na5–O1 | 2.281 | 1 | 0.159 | 1.03 | 1.25 |
| Na12–O10 | 2.293 | 1 | 0.170 | 1.03 | 1.26 |
| Na9–O8 | 2.294 | 1 | 0.172 | 1.03 | 1.26 |
| Na3–O10 | 2.295 | 1 | 0.172 | 1.03 | 1.26 |
| Na9–O3 | 2.295 | 1 | 0.170 | 1.03 | 1.26 |
| Na15–O4 | 2.297 | 1 | 0.156 | 1.03 | 1.26 |
| Na2–O8 | 2.303 | 1 | 0.166 | 1.04 | 1.27 |
| Na7–O7 | 2.303 | 1 | 0.167 | 1.04 | 1.27 |
| Na6–O7 | 2.308 | 1 | 0.153 | 1.04 | 1.27 |
| Na10–O11 | 2.308 | 1 | 0.149 | 1.04 | 1.27 |
| Na11–O2 | 2.308 | 1 | 0.148 | 1.04 | 1.27 |
| Na4–O9 | 2.310 | 1 | 0.154 | 1.04 | 1.27 |
| Na9–O7 | 2.313 | 1 | 0.164 | 1.04 | 1.27 |
| Na1–O6 | 2.314 | 1 | 0.156 | 1.04 | 1.27 |
| Na8–O8 | 2.320 | 1 | 0.161 | 1.04 | 1.28 |
| Na11–O9 | 2.320 | 1 | 0.161 | 1.04 | 1.28 |
| Na5–O13 | 2.321 | 1 | 0.153 | 1.04 | 1.28 |
| Na13–O13 | 2.326 | 1 | 0.153 | 1.05 | 1.28 |
| Na3–O9 | 2.328 | 1 | 0.160 | 1.05 | 1.28 |
| Na1–O15 | 2.334 | 1 | 0.155 | 1.05 | 1.28 |
| Na3–O1 | 2.337 | 1 | 0.153 | 1.05 | 1.29 |
| Na10–O6 | 2.337 | 1 | 0.136 | 1.05 | 1.29 |
| Na2–O15 | 2.345 | 1 | 0.147 | 1.06 | 1.29 |
| Na7–O13 | 2.349 | 1 | 0.144 | 1.06 | 1.29 |
| Na12–O6 | 2.350 | 1 | 0.141 | 1.06 | 1.29 |
| Na13–O10 | 2.352 | 1 | 0.149 | 1.06 | 1.29 |
| Na8–O6 | 2.359 | 1 | 0.140 | 1.06 | 1.30 |
| Na12–O12 | 2.361 | 1 | 0.142 | 1.06 | 1.30 |
| Na4–O15 | 2.364 | 1 | 0.141 | 1.06 | 1.30 |
| Na6–O13 | 2.365 | 1 | 0.137 | 1.06 | 1.30 |
| Na9–O1 | 2.367 | 1 | 0.143 | 1.04 | 1.33 |
| Na2–O2 | 2.386 | 1 | 0.119 | 1.07 | 1.31 |
| Na6–O11 | 2.389 | 1 | 0.123 | 1.08 | 1.31 |
| Na7–O11 | 2.393 | 1 | 0.125 | 1.08 | 1.32 |
| Na12–O5 | 2.402 | 1 | 0.119 | 1.08 | 1.32 |
| Na14–O6 | 2.413 | 1 | 0.121 | 1.09 | 1.33 |
| Na4–O5 | 2.428 | 1 | 0.114 | 1.09 | 1.34 |
| Na11–O15 | 2.450 | 1 | 0.117 | 1.08 | 1.37 |
| Na6–O4 | 2.454 | 1 | 0.110 | 1.10 | 1.35 |
| Na7–O4 | 2.466 | 1 | 0.106 | 1.11 | 1.36 |
| Na14–O4 | 2.469 | 1 | 0.098 | 1.11 | 1.36 |
| Na14–O13 | 2.491 | 1 | 0.108 | 1.10 | 1.39 |
| Na13–O4 | 2.508 | 1 | 0.093 | 1.13 | 1.38 |
| Na15–Na3 | 2.764 | 1 | 0.046 | 1.38 | 1.38 |
| Na15–Na9 | 2.885 | 1 | 0.047 | 1.44 | 1.44 |
| Na1–Na8 | 2.938 | 1 | 0.042 | 1.47 | 1.47 |
| Na5–Na6 | 2.954 | 1 | 0.041 | 1.51 | 1.45 |
| Na5–Na9 | 2.967 | 1 | 0.043 | 1.48 | 1.48 |
| Na1–Na10 | 2.987 | 1 | 0.044 | 1.52 | 1.46 |
| Na4–Na5 | 2.997 | 1 | 0.044 | 1.47 | 1.53 |
| Na1–Na2 | 3.009 | 1 | 0.046 | 1.50 | 1.50 |
| Na3–Na5 | 3.010 | 1 | 0.044 | 1.50 | 1.50 |
| Na14–Na15 | 3.010 | 1 | 0.041 | 1.47 | 1.54 |
| Na11–Na4 | 3.024 | 1 | 0.028 | 1.51 | 1.51 |
| Na1–Na9 | 3.032 | 1 | 0.040 | 1.55 | 1.49 |
| Na5–Na7 | 3.036 | 1 | 0.044 | 1.49 | 1.55 |
| Na12–Na13 | 3.040 | 1 | 0.043 | 1.52 | 1.52 |
| Na13–Na14 | 3.041 | 1 | 0.040 | 1.55 | 1.49 |
| Na13–Na15 | 3.043 | 1 | 0.041 | 1.52 | 1.52 |
| Na13–Na3 | 3.053 | 1 | 0.043 | 1.53 | 1.53 |
| Na6–Na7 | 3.059 | 1 | 0.033 | 1.53 | 1.53 |
| Na11–Na5 | 3.059 | 1 | 0.046 | 1.56 | 1.50 |
| Na2–Na8 | 3.074 | 1 | 0.041 | 1.57 | 1.51 |
| Na3–Na9 | 3.077 | 1 | 0.048 | 1.57 | 1.51 |
| Na14–Na3 | 3.079 | 1 | 0.039 | 1.54 | 1.54 |
| Na12–Na3 | 3.081 | 1 | 0.040 | 1.57 | 1.51 |
| Na6–Na9 | 3.091 | 1 | 0.034 | 1.55 | 1.55 |
| Na3–Na4 | 3.123 | 1 | 0.035 | 1.59 | 1.53 |
| Na2–Na4 | 3.137 | 1 | 0.032 | 1.60 | 1.54 |
| Na2–Na9 | 3.145 | 1 | 0.042 | 1.64 | 1.51 |
| Na6–Na8 | 3.151 | 1 | 0.042 | 1.48 | 1.67 |
| Na12–Na14 | 3.151 | 1 | 0.045 | 1.67 | 1.48 |
| Na7–Na8 | 3.158 | 1 | 0.047 | 1.52 | 1.64 |
| Na12–Na4 | 3.161 | 1 | 0.044 | 1.68 | 1.49 |
| Na15–Na2 | 3.167 | 1 | 0.039 | 1.52 | 1.65 |
| Na8–Na9 | 3.169 | 1 | 0.042 | 1.68 | 1.49 |
| Na6–Na7 | 3.177 | 1 | 0.042 | 1.52 | 1.65 |
| Na10–Na14 | 3.183 | 1 | 0.045 | 1.69 | 1.50 |
| Na7–Na9 | 3.196 | 1 | 0.037 | 1.69 | 1.50 |
| Na13–Na14 | 3.211 | 1 | 0.041 | 1.57 | 1.64 |
| Na14–Na6 | 3.211 | 1 | 0.029 | 1.57 | 1.64 |
| Na11–Na4 | 3.267 | 1 | 0.038 | 1.76 | 1.50 |
| Na11–Na2 | 3.284 | 1 | 0.038 | 1.74 | 1.54 |
| Na13–Na6 | 3.290 | 1 | 0.031 | 1.74 | 1.55 |
| Na10–Na8 | 3.293 | 1 | 0.030 | 1.78 | 1.51 |
| Na10–Na8 | 3.301 | 1 | 0.037 | 1.82 | 1.49 |
| Na10–Na9 | 3.304 | 1 | 0.020 | 1.78 | 1.52 |
| Na14–Na7 | 3.427 | 1 | 0.019 | 1.71 | 1.71 |
| Na1–Na11 | 3.444 | 1 | 0.010 | 1.76 | 1.69 |
| Na10–Na3 | 3.508 | 1 | 0.022 | 2.00 | 1.51 |
| Na10–Na4 | 3.591 | 1 | 0.013 | 1.65 | 1.94 |

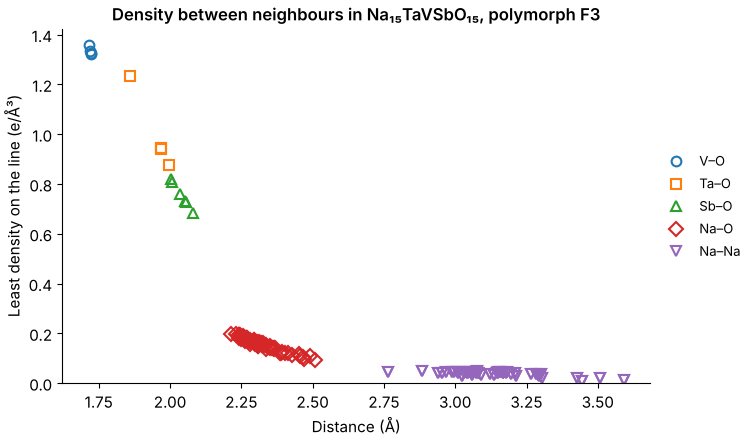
The least electron density on the straight line between each pair of neighbours, against their distance.

This is the density in e/Å³ along the densest contact of each pair of elements, against the share of the way from the first atom to the second.

| Share | V–O, 1.71 Å | Ta–O, 1.86 Å | Sb–O, 2.00 Å | Na–O, 2.21 Å | Na–Na, 3.08 Å |
| --- | --- | --- | --- | --- | --- |
| 0.15 | 20.7 | 121 | 36.4 | 12.7 | 4.74 |
| 0.20 | 12.5 | 36.8 | 23.9 | 5.51 | 1.4 |
| 0.25 | 9.12 | 14.5 | 12.6 | 2.3 | 0.434 |
| 0.30 | 5.87 | 7.48 | 5.8 | 0.978 | 0.155 |
| 0.35 | 3.56 | 4.24 | 2.69 | 0.446 | 0.0745 |
| 0.40 | 2.23 | 2.51 | 1.43 | 0.247 | 0.0537 |
| 0.45 | 1.58 | 1.64 | 0.953 | 0.198 | 0.0489 |
| 0.50 | 1.36 | 1.29 | 0.825 | 0.231 | 0.0478 |
| 0.55 | 1.44 | 1.25 | 0.874 | 0.332 | 0.0482 |
| 0.60 | 1.75 | 1.47 | 1.07 | 0.516 | 0.0525 |
| 0.65 | 2.3 | 1.91 | 1.45 | 0.841 | 0.0732 |
| 0.70 | 3.13 | 2.63 | 2.06 | 1.4 | 0.154 |
| 0.75 | 4.28 | 3.7 | 2.99 | 2.33 | 0.434 |
| 0.80 | 5.71 | 5.11 | 4.32 | 3.8 | 1.4 |
| 0.85 | 7.74 | 6.93 | 6 | 5.8 | 4.74 |

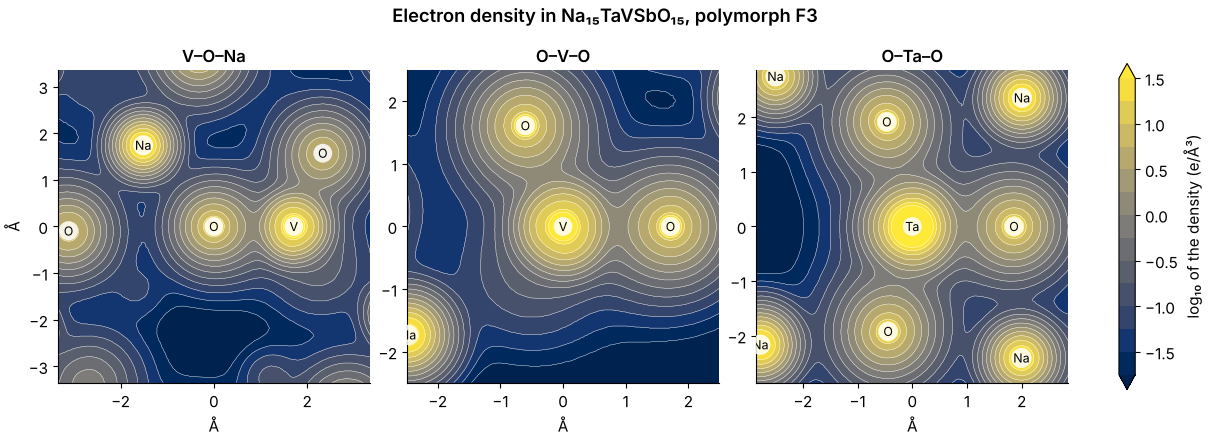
The density of all electrons in planes through V–O–Na, O–V–O and O–Ta–O, with contours a quarter of a decade apart. Atoms within 0.35 Å of a plane are labelled.

The electron localisation function, ELF, is near 1 where electrons pair, 0.5 in a uniform gas, and near 0 between closed shells. It was found from the smooth valence orbitals on a grid of 36×60×60 points, so it is only qualitative near a nucleus, and means nothing inside the cores. These are its values along the same lines.

| Share | V–O | Ta–O | Sb–O | Na–O | Na–Na |
| --- | --- | --- | --- | --- | --- |
| 0.25 | 0.73 | 0.83 | 0.06 | 0.30 | 0.25 |
| 0.30 | 0.70 | 0.80 | 0.14 | 0.29 | 0.06 |
| 0.35 | 0.59 | 0.70 | 0.23 | 0.16 | 0.01 |
| 0.40 | 0.42 | 0.52 | 0.29 | 0.04 | 0.02 |
| 0.45 | 0.29 | 0.34 | 0.32 | 0.04 | 0.02 |
| 0.50 | 0.30 | 0.29 | 0.38 | 0.17 | 0.03 |
| 0.55 | 0.47 | 0.40 | 0.51 | 0.44 | 0.02 |
| 0.60 | 0.67 | 0.60 | 0.67 | 0.71 | 0.02 |
| 0.65 | 0.78 | 0.76 | 0.77 | 0.81 | 0.01 |
| 0.70 | 0.80 | 0.80 | 0.80 | 0.84 | 0.06 |
| 0.75 | 0.77 | 0.78 | 0.77 | 0.84 | 0.25 |

| Pair | Mean ELF where the density is least |
| --- | --- |
| V–O | 0.32 |
| Ta–O | 0.29 |
| Sb–O | 0.39 |
| Na–O | 0.03 |
| Na–Na | 0.03 |

Its maxima above 0.6 that lie over 0.45 Å from every nucleus mark bonding pairs, lone pairs, or the closed outer shell of an anion or a cation. One this close to a heavy atom can lie inside its core. In a void with almost no density the function is unreliable. Those over 0.5 Å beyond the nearest atom's covalent radius aren't listed. This is the highest beside each site.

| Nearest site | ELF | Fractional position | Distance (Å) | Next nearest | Its distance (Å) |
| --- | --- | --- | --- | --- | --- |
| Ta | 0.87 | 0.222 0.800 0.783 | 0.59 | O14 | 1.87 |
| O10 | 0.87 | 0.611 0.000 0.367 | 0.60 | Na12 | 1.82 |
| O8 | 0.86 | 0.583 0.383 0.017 | 0.63 | Na2 | 1.75 |
| O1 | 0.86 | 0.028 0.067 0.050 | 0.62 | Na3 | 1.92 |
| O7 | 0.86 | 0.444 0.150 0.900 | 0.61 | Na5 | 1.71 |
| O3 | 0.86 | 0.194 0.200 0.133 | 0.61 | Na9 | 1.74 |
| O9 | 0.86 | 0.444 0.900 0.133 | 0.63 | Na5 | 1.72 |
| O14 | 0.86 | 0.167 0.550 0.917 | 0.59 | Na2 | 1.73 |
| O13 | 0.86 | 0.306 0.050 0.733 | 0.60 | Na5 | 1.94 |
| O2 | 0.86 | 0.083 0.533 0.233 | 0.58 | Na2 | 1.84 |
| O12 | 0.86 | 0.167 0.933 0.517 | 0.64 | Na13 | 1.71 |
| O6 | 0.86 | 0.750 0.667 0.700 | 0.61 | Na10 | 1.81 |
| O4 | 0.86 | 0.861 0.200 0.467 | 0.58 | Na15 | 1.88 |
| O5 | 0.86 | 0.472 0.583 0.483 | 0.61 | Na12 | 2.04 |
| O11 | 0.86 | 0.028 0.433 0.650 | 0.58 | Na10 | 1.80 |
| O15 | 0.86 | 0.389 0.767 0.000 | 0.63 | Na5 | 1.75 |
| V | 0.83 | 0.944 0.400 0.467 | 0.50 | O2 | 1.59 |

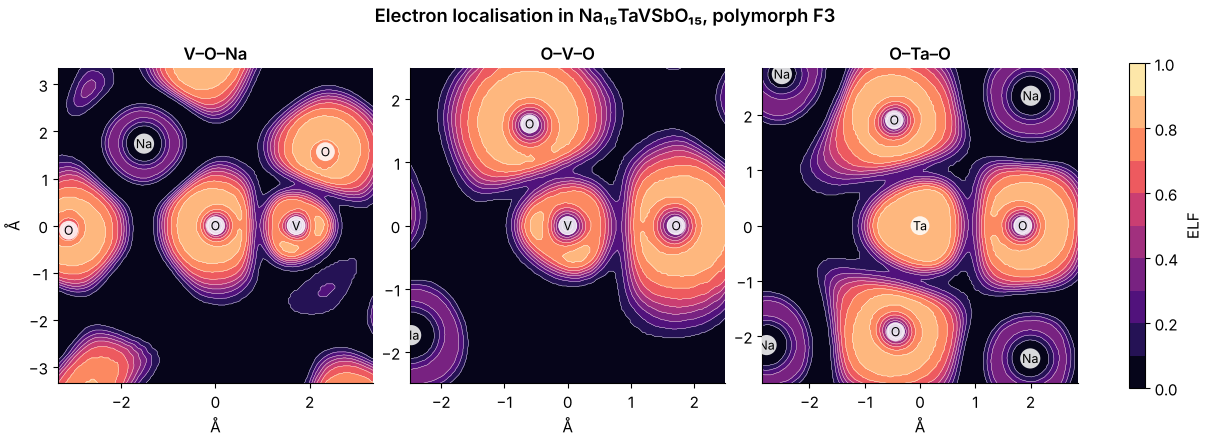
The electron localisation function of the valence electrons in planes through V–O–Na, O–V–O and O–Ta–O. Atoms within 0.35 Å of a plane are labelled, and values inside their cores mean nothing. Any specks or ragged edges where the density is low are numerical noise.

VASP averages an electron's electrostatic energy in the smooth density over a small sphere round each nucleus. Between atoms of one element, a lower energy tends to bind the core electrons more tightly. It isn't a core level, which also feels exchange and correlation, and the true shape of the atom's own shells inside its sphere. So calculated core levels can split by more or less. These are VASP's values in eV, with the atoms in order of atomic number.

```
 average (electrostatic) potential at core
       1-119.4514       2-121.8189       3-119.4199       4-121.7728       5-121.7559
       6-121.0991       7-119.4544       8-119.4375       9-119.4881      10-119.4188
      11-121.7404      12-119.9489      13-120.1462      14-120.0364      15-119.9792
      16 -50.4501      17 -49.6054      18 -49.7738      19 -51.4302      20 -49.1917
      21 -50.8382      22 -50.1160      23 -49.9459      24 -49.6876      25 -50.4748
      26 -50.5052      27 -49.8426      28 -49.7838      29 -50.3489      30 -50.1827
      31-105.6220      32 -89.0151      33 -97.6331
```

| Site | Energy at the core (eV) | Below the element's mean (eV) | Madelung potential of the Bader charges (V) | Of the nominal charges (V) |
| --- | --- | --- | --- | --- |
| Na1 | -50.450 | +0.30 | -9.30 | -12.34 |
| Na2 | -49.605 | -0.54 | -10.37 | -13.51 |
| Na3 | -49.774 | -0.37 | -9.85 | -13.09 |
| Na4 | -51.430 | +1.29 | -8.57 | -11.47 |
| Na5 | -49.192 | -0.95 | -10.68 | -13.92 |
| Na6 | -50.838 | +0.69 | -9.26 | -12.04 |
| Na7 | -50.116 | -0.03 | -9.44 | -11.66 |
| Na8 | -49.946 | -0.20 | -9.84 | -12.28 |
| Na9 | -49.688 | -0.46 | -10.22 | -13.62 |
| Na10 | -50.475 | +0.33 | -9.98 | -13.60 |
| Na11 | -50.505 | +0.36 | -9.00 | -11.58 |
| Na12 | -49.843 | -0.30 | -9.91 | -12.59 |
| Na13 | -49.784 | -0.36 | -10.05 | -12.72 |
| Na14 | -50.349 | +0.20 | -9.74 | -12.99 |
| Na15 | -50.183 | +0.04 | -9.54 | -12.43 |
| Ta | -97.633 | 0.00 | -28.80 | -48.50 |
| V | -105.622 | 0.00 | -25.10 | -50.93 |
| Sb | -89.015 | 0.00 | -31.43 | -49.88 |
| O1 | -119.451 | -0.88 | +15.66 | +22.68 |
| O2 | -121.819 | +1.49 | +14.75 | +27.19 |
| O3 | -119.420 | -0.91 | +15.69 | +22.62 |
| O4 | -121.773 | +1.44 | +15.02 | +27.39 |
| O5 | -121.756 | +1.42 | +14.68 | +26.99 |
| O6 | -121.099 | +0.77 | +15.85 | +24.94 |
| O7 | -119.454 | -0.88 | +15.74 | +22.40 |
| O8 | -119.438 | -0.89 | +15.76 | +22.14 |
| O9 | -119.488 | -0.84 | +15.79 | +22.14 |
| O10 | -119.419 | -0.91 | +15.69 | +22.22 |
| O11 | -121.740 | +1.41 | +14.66 | +26.83 |
| O12 | -119.949 | -0.38 | +15.60 | +22.93 |
| O13 | -120.146 | -0.18 | +15.94 | +23.71 |
| O14 | -120.036 | -0.29 | +15.70 | +23.08 |
| O15 | -119.979 | -0.35 | +15.95 | +23.20 |

The Madelung potentials are Ewald sums over point charges at the other nuclei. A higher one binds electrons more tightly, but it leaves out the atom's own charge and the shapes of its neighbours, so it need not follow small shifts. Their energy, E = ½ Σ qV, is -10.08 eV per atom with the Bader charges and -25.11 with the nominal ones.

## Thermal expansion and heat capacity of polymorph F3

The phonons here are calculated in the learned interatomic potential that was used for the structure search.

A harmonic crystal doesn't expand. A real one does because its frequencies change with strain, so that straining it can lower the phonons' free energy at the cost of some elastic energy. Two routes are taken. The first expands to first order about the static structure, which gives every direction. The second finds the least of the free energy over several volumes, which also gives the bulk modulus against temperature, but it keeps the static shape of the cell at each volume. Neither includes the change of frequency that the phonons' own amplitudes bring.

Polymorph F3's values are those of ordering F3-1 (P1, 33 atoms) alone. It stands for 100% of the weight at 300 K, which is its own and that of any other orderings that weren't calculated and are assigned to it. It is periodic, so disorder among the sites isn't included.

### Polymorph F3

The ordering (P1, 33 atoms) was taken from DFT and relaxed again in the learned potential, since phonons need a structure at rest in the forces that are used. Its volume went from 13.377 to 13.576 Å³ per atom, a change of 1.5%, and the furthest that an atom moved within the cell was 0.042 Å. The conventional cell is then a = 5.695, b = 9.663 and c = 9.752 Å, with α = 61.5°, β = 74.7° and γ = 74.2°.

The force constants come from moving each of the 33 atoms of the primitive cell by ±0.02 Å along three axes, in a supercell of 396 atoms whose shortest repeat is 19.3 Å. On a mesh of 10×6×6 wave vectors, which avoids Γ, the frequencies reach 25.71 THz and average 9.27 THz. The lowest is 0.33 THz, so none is imaginary.

The mesh's modes are spread as follows, per atom of the crystal. Each mode is divided among the elements by their shares of its kinetic energy.

| Frequency (THz) | All | O | Na | V | Sb | Ta |
| --- | --- | --- | --- | --- | --- | --- |
| 0.00 to 0.86 | 0.0039 | 0.0011 | 0.0013 | 0.0003 | 0.0004 | 0.0007 |
| 0.86 to 1.71 | 0.0458 | 0.0191 | 0.0113 | 0.0057 | 0.0034 | 0.0063 |
| 1.71 to 2.57 | 0.0793 | 0.0240 | 0.0233 | 0.0041 | 0.0070 | 0.0209 |
| 2.57 to 3.43 | 0.1219 | 0.0310 | 0.0526 | 0.0080 | 0.0108 | 0.0194 |
| 3.43 to 4.29 | 0.1621 | 0.0417 | 0.0921 | 0.0100 | 0.0088 | 0.0095 |
| 4.29 to 5.14 | 0.2650 | 0.0511 | 0.1903 | 0.0060 | 0.0112 | 0.0064 |
| 5.14 to 6.00 | 0.3032 | 0.0513 | 0.2341 | 0.0042 | 0.0100 | 0.0036 |
| 6.00 to 6.86 | 0.2510 | 0.0396 | 0.2009 | 0.0027 | 0.0054 | 0.0024 |
| 6.86 to 7.71 | 0.2246 | 0.0389 | 0.1800 | 0.0013 | 0.0024 | 0.0020 |
| 7.71 to 8.57 | 0.2195 | 0.0443 | 0.1667 | 0.0011 | 0.0049 | 0.0025 |
| 8.57 to 9.43 | 0.1635 | 0.0475 | 0.1079 | 0.0008 | 0.0053 | 0.0020 |
| 9.43 to 10.28 | 0.1232 | 0.0782 | 0.0414 | 0.0006 | 0.0019 | 0.0012 |
| 10.28 to 11.14 | 0.1279 | 0.1046 | 0.0186 | 0.0024 | 0.0007 | 0.0017 |
| 11.14 to 12.00 | 0.1641 | 0.1351 | 0.0164 | 0.0087 | 0.0021 | 0.0018 |
| 12.00 to 12.86 | 0.0840 | 0.0703 | 0.0061 | 0.0029 | 0.0025 | 0.0022 |
| 12.86 to 13.71 | 0.1207 | 0.1074 | 0.0076 | 0.0004 | 0.0051 | 0.0003 |
| 13.71 to 14.57 | 0.0909 | 0.0820 | 0.0059 | 0.0002 | 0.0026 | 0.0003 |
| 14.57 to 15.43 | 0.0850 | 0.0808 | 0.0026 | 0.0001 | 0.0011 | 0.0004 |
| 15.43 to 16.28 | 0.0391 | 0.0364 | 0.0006 | 0.0001 | 0.0013 | 0.0007 |
| 16.28 to 17.14 | 0.0547 | 0.0509 | 0.0009 | 0.0002 | 0.0011 | 0.0015 |
| 17.14 to 18.00 | 0.0512 | 0.0455 | 0.0009 | 0.0003 | 0.0027 | 0.0018 |
| 18.00 to 18.85 | 0.0374 | 0.0354 | 0.0009 | 0.0001 | 0.0005 | 0.0004 |
| 18.85 to 19.71 | 0.0002 | 0.0002 | 0.0000 | 0.0000 | 0.0000 | 0.0000 |
| 19.71 to 20.57 | 0.0182 | 0.0167 | 0.0002 | 0.0001 | 0.0000 | 0.0011 |
| 20.57 to 21.43 | 0.0121 | 0.0112 | 0.0001 | 0.0001 | 0.0000 | 0.0007 |
| 23.14 to 24.00 | 0.0305 | 0.0289 | 0.0001 | 0.0005 | 0.0000 | 0.0009 |
| 24.00 to 24.85 | 0.0657 | 0.0517 | 0.0003 | 0.0136 | 0.0000 | 0.0001 |
| 24.85 to 25.71 | 0.0554 | 0.0386 | 0.0003 | 0.0163 | 0.0000 | 0.0001 |

#### Heat capacity and entropy

With x = hν/kT, a mode adds k·x²eˣ/(eˣ − 1)² to the heat capacity, k[x/(eˣ − 1) − ln(1 − e⁻ˣ)] to the entropy, and hν/2 + kT ln(1 − e⁻ˣ) to the free energy. These are averaged over the mesh, and given per atom. The mean square frequency is 115.68 THz², which corresponds to a Debye temperature of (h/k)·√(5⟨ν²⟩/3) = 666 K.

| T (K) | Free energy (meV) | Energy (meV) | Entropy (k) | Cv (k) | Cv (J/(g K)) |
| --- | --- | --- | --- | --- | --- |
| 0 | 57.52 | 57.52 | 0.0000 | 0.0000 | 0.0000 |
| 30 | 57.49 | 57.61 | 0.0446 | 0.1162 | 0.0340 |
| 40 | 57.43 | 57.75 | 0.0922 | 0.2257 | 0.0660 |
| 50 | 57.33 | 58.00 | 0.1569 | 0.3624 | 0.1060 |
| 75 | 56.76 | 59.19 | 0.3759 | 0.7465 | 0.2182 |
| 100 | 55.67 | 61.20 | 0.6413 | 1.1081 | 0.3240 |
| 125 | 53.99 | 63.93 | 0.9226 | 1.4145 | 0.4135 |
| 150 | 51.70 | 67.25 | 1.2034 | 1.6655 | 0.4869 |
| 200 | 45.35 | 75.28 | 1.7368 | 2.0347 | 0.5949 |
| 250 | 36.81 | 84.61 | 2.2190 | 2.2805 | 0.6667 |
| 300 | 26.30 | 94.82 | 2.6506 | 2.4487 | 0.7159 |
| 350 | 14.03 | 105.64 | 3.0375 | 2.5670 | 0.7505 |
| 400 | 0.18 | 116.90 | 3.3861 | 2.6525 | 0.7755 |
| 450 | −15.10 | 128.47 | 3.7024 | 2.7159 | 0.7940 |
| 500 | −31.69 | 140.28 | 3.9911 | 2.7639 | 0.8081 |
| 600 | −68.34 | 164.40 | 4.5014 | 2.8302 | 0.8275 |
| 700 | −109.06 | 188.99 | 4.9411 | 2.8725 | 0.8398 |
| 800 | −153.34 | 213.87 | 5.3266 | 2.9010 | 0.8481 |
| 900 | −200.74 | 238.96 | 5.6695 | 2.9210 | 0.8540 |
| 1000 | −250.95 | 264.20 | 5.9781 | 2.9355 | 0.8582 |

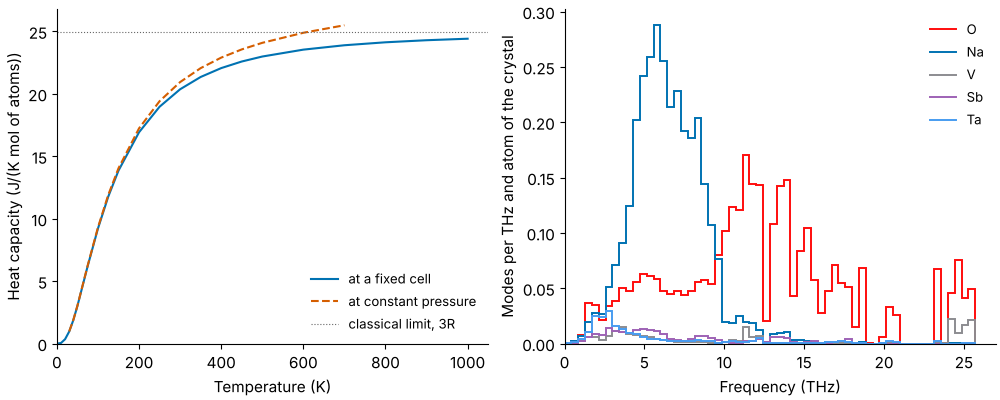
The lattice's heat capacity in F3 (left), and the density of the phonons from which it comes, divided among the elements by their shares of each mode's kinetic energy (right). The curve at constant pressure ends before the strain from warming passes 1.7% in the mean or 3% in one direction.

#### Stiffness

The cell was strained by ±0.6% in each of the six Voigt directions, with shears as engineering strains, and its atoms were relaxed each time. x, y and z are the Cartesian axes in which the conventional cell's unit vectors are a = (1.000, 0.000, 0.000), b = (0.272, 0.962, 0.000), c = (0.264, 0.422, 0.867). Stresses are in GPa, and positive in tension.

| Strain | xx | yy | zz | yz | xz | xy | Energy (meV/atom) | Largest shift (Å) |
| --- | --- | --- | --- | --- | --- | --- | --- | --- |
| +xx | 0.664 | 0.176 | 0.168 | −0.003 | 0.019 | 0.037 | 0.171 | 0.017 |
| −xx | −0.683 | −0.185 | −0.176 | 0.004 | −0.012 | −0.034 | 0.174 | 0.016 |
| +yy | 0.175 | 0.582 | 0.197 | −0.013 | 0.025 | −0.001 | 0.150 | 0.013 |
| −yy | −0.187 | −0.607 | −0.204 | 0.017 | −0.024 | −0.001 | 0.154 | 0.012 |
| +zz | 0.168 | 0.196 | 0.632 | −0.030 | −0.053 | 0.012 | 0.163 | 0.013 |
| −zz | −0.176 | −0.205 | −0.658 | 0.029 | 0.050 | −0.012 | 0.167 | 0.013 |
| +yz | −0.005 | −0.015 | −0.031 | 0.222 | 0.017 | 0.041 | 0.058 | 0.007 |
| −yz | 0.002 | 0.015 | 0.029 | −0.221 | −0.016 | −0.042 | 0.057 | 0.007 |
| +xz | 0.012 | 0.023 | −0.053 | 0.016 | 0.163 | 0.006 | 0.041 | 0.020 |
| −xz | −0.021 | −0.026 | 0.051 | −0.016 | −0.153 | −0.016 | 0.040 | 0.038 |
| +xy | 0.032 | −0.004 | 0.011 | 0.041 | 0.014 | 0.156 | 0.040 | 0.018 |
| −xy | −0.039 | −0.003 | −0.012 | −0.042 | −0.006 | −0.162 | 0.041 | 0.012 |

Each column of the stiffness is the difference between two such stresses over 0.012. So C₁₁ = (0.664 − (−0.683))/0.012 = 112.3 GPa. Making the matrix symmetric and giving it the relaxed structure's symmetry changes no entry by more than 0.1 GPa.

| C (GPa) | xx | yy | zz | yz | xz | xy |
| --- | --- | --- | --- | --- | --- | --- |
| xx | 112.3 | 30.1 | 28.7 | −0.6 | 2.7 | 5.9 |
| yy | 30.1 | 99.1 | 33.4 | −2.5 | 4.1 | 0.0 |
| zz | 28.7 | 33.4 | 107.6 | −4.9 | −8.6 | 1.9 |
| yz | −0.6 | −2.5 | −4.9 | 37.0 | 2.7 | 6.9 |
| xz | 2.7 | 4.1 | −8.6 | 2.7 | 26.3 | 1.7 |
| xy | 5.9 | 0.0 | 1.9 | 6.9 | 1.7 | 26.6 |

Its least eigenvalue is 22.4 GPa, so it resists every strain. Its inverse is the compliance S, and one over the sum of S's upper left nine entries is the static bulk modulus under even pressure, 55.3 GPa.

#### Grüneisen parameters

The force constants were calculated again in each of the twelve strained cells. A mode with eigenvector e and angular frequency ω then has γᵢ = −⟨e|∂D/∂εᵢ|e⟩/(2ω²) = −∂ln ω/∂εᵢ, where D is the dynamical matrix, and its volume parameter is the mean of γ along x, y and z. The optical modes at Γ are these. Modes within 0.005 THz share their mean. No separate long-range electric term is added to the phonons, so the splitting of longitudinal from transverse optical modes is missing at Γ and rough near it.

| Mode | THz | Mostly | γ xx | γ yy | γ zz | γ volume |
| --- | --- | --- | --- | --- | --- | --- |
| 4 | 1.48 | O 60% | 19.05 | 6.04 | −6.04 | 6.35 |
| 5 | 2.61 | Na 36% | 1.44 | 1.44 | 0.47 | 1.12 |
| 6 | 2.86 | Na 34% | 1.15 | 0.54 | 1.10 | 0.93 |
| 7 | 2.92 | Na 40% | 1.46 | 1.23 | 0.70 | 1.13 |
| 8 | 3.14 | Na 74% | 1.76 | 0.98 | 0.27 | 1.01 |
| 9 | 3.31 | O 39% | 1.03 | 1.76 | 0.18 | 0.99 |
| 10 | 3.52 | Na 53% | 1.96 | 0.93 | 0.86 | 1.25 |
| 11 | 3.60 | Na 52% | 1.40 | 1.75 | 0.66 | 1.27 |
| 12 | 3.82 | Na 57% | 1.78 | 0.81 | 1.53 | 1.37 |
| 13 | 4.07 | Na 61% | 1.81 | 0.95 | 1.04 | 1.27 |
| 14 | 4.27 | Na 77% | 2.97 | 1.60 | 1.22 | 1.93 |
| 15 | 4.34 | Na 67% | 2.79 | 1.22 | 1.42 | 1.81 |
| 16 | 4.52 | Na 74% | 1.26 | 0.49 | 1.17 | 0.97 |
| 17 | 4.64 | Na 77% | 2.05 | 1.48 | 1.30 | 1.61 |
| 18 | 4.77 | Na 75% | 1.64 | 1.62 | 1.41 | 1.56 |
| 19 | 4.81 | Na 51% | 2.55 | 1.99 | 1.36 | 1.97 |
| 20 | 4.90 | Na 77% | 2.24 | 1.75 | 1.71 | 1.90 |
| 21 | 5.01 | Na 76% | 1.93 | 1.17 | 1.20 | 1.44 |
| 22 | 5.11 | Na 78% | 1.67 | 1.40 | 0.97 | 1.34 |
| 23 | 5.25 | Na 69% | 1.58 | 0.73 | 1.53 | 1.28 |
| 24 | 5.32 | Na 76% | 1.94 | 1.97 | 1.45 | 1.79 |
| 25 | 5.34 | Na 69% | 1.32 | 0.86 | 1.99 | 1.39 |
| 26 | 5.48 | Na 77% | 1.78 | 1.21 | 2.03 | 1.68 |
| 27 | 5.56 | Na 66% | 1.69 | 3.09 | 1.81 | 2.20 |
| 28 | 5.62 | Na 59% | 1.43 | 1.55 | 1.89 | 1.62 |
| 29 | 5.66 | Na 84% | 1.90 | 0.90 | 2.95 | 1.91 |
| 30 | 5.82 | Na 86% | 1.78 | 1.24 | 1.72 | 1.58 |
| 31 | 5.93 | Na 86% | 1.53 | 2.01 | 1.36 | 1.63 |
| 32 | 5.99 | Na 69% | 1.43 | 1.97 | 1.11 | 1.50 |
| 33 | 6.06 | Na 82% | 1.68 | 1.32 | 2.25 | 1.75 |
| 34 | 6.20 | Na 78% | 1.58 | 1.01 | 1.89 | 1.50 |
| 35 | 6.28 | Na 77% | 0.97 | 1.43 | 1.41 | 1.27 |
| 36 | 6.39 | Na 76% | 1.15 | 1.41 | 1.44 | 1.33 |
| 37 | 6.43 | Na 84% | 1.18 | 1.12 | 1.19 | 1.16 |
| 38 | 6.60 | Na 86% | 1.67 | 1.77 | 1.43 | 1.62 |
| 39 | 6.70 | Na 87% | 1.85 | 1.25 | 1.28 | 1.46 |
| 40 | 6.83 | Na 76% | 1.08 | 1.43 | 1.41 | 1.31 |
| 41 | 6.88 | Na 89% | 0.91 | 1.07 | 1.30 | 1.10 |
| 42 | 7.04 | Na 83% | 1.43 | 1.39 | 1.25 | 1.36 |
| 43 | 7.14 | Na 76% | 1.04 | 1.43 | 1.03 | 1.17 |
| 44 | 7.37 | Na 85% | 0.88 | 1.25 | 1.67 | 1.27 |
| 45 | 7.40 | Na 81% | 1.20 | 1.05 | 1.61 | 1.28 |
| 46 | 7.55 | Na 80% | 1.12 | 0.91 | 1.56 | 1.20 |
| 47 | 7.57 | Na 69% | 1.27 | 1.44 | 1.10 | 1.27 |
| 48 | 7.63 | Na 87% | 1.38 | 1.64 | 0.94 | 1.32 |
| 49 | 7.66 | Na 80% | 1.13 | 0.92 | 1.24 | 1.10 |
| 50 | 7.84 | Na 73% | 0.90 | 1.02 | 1.24 | 1.05 |
| 51 | 7.98 | Na 76% | 1.25 | 0.83 | 1.19 | 1.09 |
| 52 | 8.08 | Na 78% | 1.03 | 1.10 | 1.06 | 1.06 |
| 53 | 8.21 | Na 80% | 0.90 | 1.65 | 1.76 | 1.44 |
| 54 | 8.33 | Na 78% | 1.54 | 1.80 | 1.25 | 1.53 |
| 55 | 8.50 | Na 83% | 0.99 | 1.04 | 1.04 | 1.02 |
| 56 | 8.56 | Na 68% | 1.76 | 0.90 | 1.51 | 1.39 |
| 57 | 8.60 | Na 78% | 1.52 | 1.47 | 1.10 | 1.36 |
| 58 | 8.91 | Na 76% | 1.15 | 0.96 | 1.60 | 1.24 |
| 59 | 8.99 | Na 51% | 1.76 | 1.04 | 1.39 | 1.39 |
| 60 | 9.11 | Na 63% | 1.47 | 1.39 | 1.27 | 1.38 |
| 61 | 9.47 | Na 64% | 1.97 | 0.99 | 1.02 | 1.32 |
| 62 | 9.53 | O 56% | 1.86 | 0.93 | 0.86 | 1.22 |
| 63 | 9.71 | O 56% | 1.16 | 1.43 | 1.29 | 1.29 |
| 64 | 10.13 | O 81% | 0.91 | 1.21 | 0.57 | 0.90 |
| 65 | 10.21 | O 83% | 1.66 | 0.69 | 0.87 | 1.07 |
| 66 | 10.38 | O 85% | 1.06 | 0.71 | 1.07 | 0.94 |
| 67 | 10.54 | O 87% | 0.52 | 0.57 | 0.76 | 0.62 |
| 68 | 10.76 | O 81% | 1.77 | 1.03 | 1.09 | 1.30 |
| 69 | 10.97 | O 83% | 1.02 | 1.44 | 0.82 | 1.09 |
| 70 | 11.23 | O 79% | 0.74 | 0.62 | 1.17 | 0.84 |
| 71 | 11.40 | O 84% | 0.34 | 0.76 | 0.72 | 0.61 |
| 72 | 11.48 | O 77% | 0.53 | 0.69 | 0.77 | 0.67 |
| 73 | 11.77 | O 85% | 0.63 | 0.49 | 0.98 | 0.70 |
| 74 | 11.79 | O 85% | 0.91 | 1.22 | 1.12 | 1.09 |
| 75 | 11.91 | O 84% | 0.68 | 1.02 | 0.80 | 0.83 |
| 76 | 12.02 | O 89% | 0.55 | 0.44 | 1.40 | 0.80 |
| 77 | 12.15 | O 78% | 0.66 | 1.76 | 0.43 | 0.95 |
| 78 | 12.51 | O 79% | 1.09 | 0.80 | 0.85 | 0.91 |
| 79 | 13.19 | O 89% | 0.98 | 0.45 | 0.71 | 0.71 |
| 80 | 13.36 | O 87% | 0.83 | 0.73 | 0.57 | 0.71 |
| 81 | 13.47 | O 90% | 0.57 | 0.89 | 0.85 | 0.77 |
| 82 | 13.60 | O 93% | 0.79 | 0.68 | 0.70 | 0.72 |
| 83 | 13.74 | O 90% | 0.75 | 0.73 | 1.24 | 0.91 |
| 84 | 13.98 | O 93% | 0.62 | 0.84 | 0.82 | 0.76 |
| 85 | 14.60 | O 94% | 0.41 | 0.78 | 0.73 | 0.64 |
| 86 | 14.93 | O 96% | 0.62 | 0.82 | 1.14 | 0.86 |
| 87 | 15.24 | O 96% | 0.88 | 1.12 | 0.74 | 0.91 |
| 88 | 15.57 | O 95% | 0.82 | 0.55 | 1.34 | 0.90 |
| 89 | 16.07 | O 93% | 0.55 | 0.34 | 1.41 | 0.77 |
| 90 | 16.81 | O 94% | 0.61 | 1.12 | 0.48 | 0.74 |
| 91 | 17.26 | O 89% | 1.03 | 0.43 | 0.45 | 0.64 |
| 92 | 17.68 | O 89% | 1.27 | 0.64 | 0.52 | 0.81 |
| 93 | 18.53 | O 98% | 0.94 | 0.68 | 0.74 | 0.79 |
| 94 | 20.07 | O 92% | 0.50 | 0.52 | 0.42 | 0.48 |
| 95 | 23.31 | O 96% | 0.59 | 0.29 | 0.20 | 0.36 |
| 96 | 23.98 | O 65% | 0.32 | 0.29 | 0.17 | 0.26 |
| 97 | 24.61 | O 73% | 0.47 | 0.41 | 0.27 | 0.38 |
| 98 | 24.63 | O 88% | 0.35 | 0.77 | 0.24 | 0.45 |
| 99 | 25.31 | O 71% | 0.07 | 0.21 | 0.87 | 0.38 |

Over the whole mesh, with the branches numbered by frequency at each wave vector:

| Branch | Range (THz) | Mean γ | Its standard deviation | Heat capacity at 300 K (k) | Mostly |
| --- | --- | --- | --- | --- | --- |
| 1 | 0.33 to 1.78 | 3.55 | 2.64 | 0.996 | O 47% |
| 2 | 0.43 to 2.12 | 1.83 | 0.76 | 0.994 | O 33% |
| 3 | 0.66 to 2.51 | 1.76 | 0.98 | 0.992 | O 32% |
| 4 | 1.50 to 2.81 | 1.70 | 0.80 | 0.989 | Na 30% |
| 5 | 2.12 to 2.99 | 1.19 | 0.31 | 0.985 | Na 35% |
| 6 | 2.35 to 3.17 | 1.10 | 0.25 | 0.983 | Na 40% |
| 7 | 2.67 to 3.34 | 1.05 | 0.24 | 0.981 | Na 44% |
| 8 | 2.87 to 3.51 | 1.09 | 0.25 | 0.978 | Na 53% |
| 9 | 3.24 to 3.70 | 1.25 | 0.21 | 0.975 | Na 44% |
| 10 | 3.49 to 3.84 | 1.33 | 0.25 | 0.972 | Na 51% |
| 11 | 3.60 to 3.95 | 1.33 | 0.24 | 0.970 | Na 55% |
| 12 | 3.77 to 4.07 | 1.30 | 0.28 | 0.967 | Na 61% |
| 13 | 3.97 to 4.24 | 1.38 | 0.27 | 0.965 | Na 63% |
| 14 | 4.12 to 4.40 | 1.38 | 0.25 | 0.962 | Na 67% |
| 15 | 4.27 to 4.56 | 1.36 | 0.24 | 0.960 | Na 71% |
| 16 | 4.37 to 4.63 | 1.28 | 0.24 | 0.958 | Na 71% |
| 17 | 4.43 to 4.74 | 1.34 | 0.21 | 0.956 | Na 70% |
| 18 | 4.50 to 4.80 | 1.42 | 0.21 | 0.954 | Na 70% |
| 19 | 4.60 to 4.90 | 1.43 | 0.22 | 0.953 | Na 70% |
| 20 | 4.72 to 4.98 | 1.43 | 0.20 | 0.951 | Na 72% |
| 21 | 4.83 to 5.10 | 1.44 | 0.20 | 0.949 | Na 74% |
| 22 | 4.91 to 5.18 | 1.44 | 0.20 | 0.947 | Na 75% |
| 23 | 5.00 to 5.27 | 1.43 | 0.21 | 0.945 | Na 75% |
| 24 | 5.16 to 5.35 | 1.50 | 0.22 | 0.943 | Na 75% |
| 25 | 5.22 to 5.42 | 1.57 | 0.17 | 0.941 | Na 76% |
| 26 | 5.32 to 5.49 | 1.58 | 0.18 | 0.940 | Na 76% |
| 27 | 5.44 to 5.61 | 1.64 | 0.17 | 0.938 | Na 75% |
| 28 | 5.50 to 5.67 | 1.65 | 0.16 | 0.936 | Na 77% |
| 29 | 5.57 to 5.75 | 1.62 | 0.17 | 0.934 | Na 77% |
| 30 | 5.66 to 5.85 | 1.57 | 0.15 | 0.932 | Na 79% |
| 31 | 5.77 to 5.96 | 1.56 | 0.14 | 0.930 | Na 79% |
| 32 | 5.82 to 6.01 | 1.60 | 0.16 | 0.928 | Na 80% |
| 33 | 5.93 to 6.10 | 1.54 | 0.17 | 0.926 | Na 80% |
| 34 | 5.97 to 6.25 | 1.42 | 0.13 | 0.924 | Na 81% |
| 35 | 6.09 to 6.35 | 1.42 | 0.13 | 0.922 | Na 81% |
| 36 | 6.16 to 6.41 | 1.44 | 0.14 | 0.920 | Na 80% |
| 37 | 6.27 to 6.50 | 1.42 | 0.12 | 0.917 | Na 79% |
| 38 | 6.38 to 6.65 | 1.41 | 0.12 | 0.915 | Na 80% |
| 39 | 6.47 to 6.74 | 1.42 | 0.15 | 0.912 | Na 80% |
| 40 | 6.54 to 6.85 | 1.41 | 0.12 | 0.909 | Na 79% |
| 41 | 6.71 to 6.98 | 1.40 | 0.14 | 0.906 | Na 79% |
| 42 | 6.83 to 7.09 | 1.35 | 0.14 | 0.903 | Na 80% |
| 43 | 6.93 to 7.20 | 1.33 | 0.11 | 0.900 | Na 80% |
| 44 | 7.02 to 7.35 | 1.33 | 0.11 | 0.898 | Na 82% |
| 45 | 7.11 to 7.40 | 1.28 | 0.10 | 0.895 | Na 82% |
| 46 | 7.25 to 7.49 | 1.32 | 0.14 | 0.892 | Na 80% |
| 47 | 7.36 to 7.61 | 1.26 | 0.12 | 0.888 | Na 81% |
| 48 | 7.52 to 7.74 | 1.21 | 0.10 | 0.884 | Na 76% |
| 49 | 7.61 to 7.87 | 1.17 | 0.09 | 0.881 | Na 77% |
| 50 | 7.79 to 8.00 | 1.17 | 0.09 | 0.878 | Na 78% |
| 51 | 7.91 to 8.13 | 1.18 | 0.10 | 0.873 | Na 75% |
| 52 | 8.04 to 8.22 | 1.21 | 0.11 | 0.870 | Na 77% |
| 53 | 8.14 to 8.36 | 1.28 | 0.12 | 0.867 | Na 74% |
| 54 | 8.28 to 8.48 | 1.34 | 0.09 | 0.863 | Na 75% |
| 55 | 8.34 to 8.55 | 1.29 | 0.09 | 0.861 | Na 76% |
| 56 | 8.50 to 8.70 | 1.35 | 0.07 | 0.856 | Na 75% |
| 57 | 8.60 to 8.81 | 1.36 | 0.07 | 0.853 | Na 65% |
| 58 | 8.79 to 9.01 | 1.32 | 0.06 | 0.847 | Na 67% |
| 59 | 8.88 to 9.10 | 1.34 | 0.06 | 0.843 | Na 65% |
| 60 | 9.09 to 9.29 | 1.36 | 0.07 | 0.838 | Na 67% |
| 61 | 9.24 to 9.53 | 1.29 | 0.05 | 0.832 | Na 59% |
| 62 | 9.53 to 9.69 | 1.32 | 0.08 | 0.824 | O 54% |
| 63 | 9.67 to 9.81 | 1.29 | 0.05 | 0.820 | O 49% |
| 64 | 10.02 to 10.24 | 0.90 | 0.09 | 0.807 | O 85% |
| 65 | 10.18 to 10.32 | 1.20 | 0.15 | 0.803 | O 76% |
| 66 | 10.33 to 10.57 | 0.86 | 0.10 | 0.797 | O 83% |
| 67 | 10.52 to 10.83 | 0.72 | 0.08 | 0.790 | O 84% |
| 68 | 10.77 to 10.97 | 1.21 | 0.13 | 0.782 | O 80% |
| 69 | 10.94 to 11.09 | 1.07 | 0.11 | 0.777 | O 82% |
| 70 | 11.17 to 11.34 | 0.66 | 0.10 | 0.768 | O 82% |
| 71 | 11.34 to 11.50 | 0.82 | 0.15 | 0.763 | O 81% |
| 72 | 11.44 to 11.58 | 0.79 | 0.11 | 0.759 | O 82% |
| 73 | 11.60 to 11.77 | 0.93 | 0.08 | 0.753 | O 83% |
| 74 | 11.72 to 11.90 | 0.88 | 0.09 | 0.749 | O 83% |
| 75 | 11.89 to 12.14 | 0.79 | 0.04 | 0.742 | O 84% |
| 76 | 12.04 to 12.26 | 0.81 | 0.04 | 0.736 | O 85% |
| 77 | 12.17 to 12.53 | 0.83 | 0.05 | 0.729 | O 82% |
| 78 | 12.56 to 13.12 | 0.73 | 0.09 | 0.707 | O 85% |
| 79 | 13.10 to 13.35 | 0.74 | 0.04 | 0.698 | O 90% |
| 80 | 13.32 to 13.57 | 0.73 | 0.03 | 0.690 | O 88% |
| 81 | 13.48 to 13.79 | 0.77 | 0.03 | 0.683 | O 92% |
| 82 | 13.62 to 13.92 | 0.81 | 0.05 | 0.677 | O 91% |
| 83 | 13.75 to 14.06 | 0.81 | 0.04 | 0.671 | O 90% |
| 84 | 13.99 to 14.30 | 0.77 | 0.02 | 0.664 | O 90% |
| 85 | 14.51 to 14.73 | 0.66 | 0.03 | 0.647 | O 94% |
| 86 | 14.85 to 15.18 | 0.81 | 0.03 | 0.632 | O 96% |
| 87 | 15.15 to 15.49 | 0.88 | 0.02 | 0.622 | O 95% |
| 88 | 15.56 to 15.99 | 0.91 | 0.01 | 0.606 | O 93% |
| 89 | 16.07 to 16.72 | 0.73 | 0.03 | 0.582 | O 93% |
| 90 | 16.78 to 17.25 | 0.72 | 0.04 | 0.561 | O 93% |
| 91 | 16.94 to 17.66 | 0.71 | 0.07 | 0.546 | O 90% |
| 92 | 17.56 to 18.34 | 0.74 | 0.06 | 0.526 | O 88% |
| 93 | 18.53 to 18.86 | 0.79 | 0.01 | 0.498 | O 97% |
| 94 | 20.05 to 20.80 | 0.46 | 0.02 | 0.439 | O 92% |
| 95 | 23.31 to 23.53 | 0.36 | 0.00 | 0.348 | O 95% |
| 96 | 23.99 to 24.49 | 0.32 | 0.05 | 0.324 | O 67% |
| 97 | 24.56 to 24.71 | 0.40 | 0.02 | 0.314 | O 92% |
| 98 | 24.66 to 25.14 | 0.39 | 0.03 | 0.305 | O 70% |
| 99 | 25.29 to 25.71 | 0.38 | 0.01 | 0.292 | O 70% |

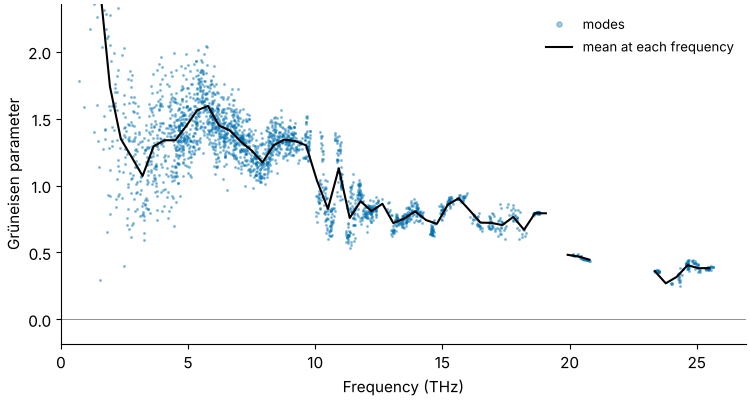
The volume Grüneisen parameters of 2,500 modes of F3 picked at random from the mesh, of which 20 lie outside the plot. A positive one softens as the crystal swells. Modes with a negative one hold 0.0% of the heat capacity at 300 K.

#### Expansion to first order

Warming at a fixed cell builds up a thermal pressure, positive in compression, whose slope with temperature is Σ c·γᵢ/V over the modes, where c is a mode's heat capacity. Letting the cell yield turns that into α = S·Σ c·γ/V. At 300 K, Cv = 2.4487 k per atom and V = 13.576 Å³ per atom, so Cv/V = 2.4902 MPa/K.

| Direction | γ, weighted by heat capacity | Thermal pressure's slope (MPa/K) | α (10⁻⁶/K) |
| --- | --- | --- | --- |
| xx | 1.450 | 3.611 | 24.63 |
| yy | 1.189 | 2.960 | 21.57 |
| zz | 1.098 | 2.735 | 8.08 |
| yz | −0.071 | −0.176 | −1.22 |
| xz | −0.452 | −1.127 | −46.87 |
| xy | 0.190 | 0.474 | 15.18 |

The first three add up to a volume coefficient of 54.3×10⁻⁶/K, and the shears are engineering strains. The tensor's principal values are −9.0, 20.1, 43.2×10⁻⁶/K. Zero-point motion alone swells the static cell by 1.18% in volume. The heat capacity at constant pressure adds T·V·α·C·α, which is 0.0693 k per atom at 300 K.

| T (K) | γ = αBV/Cv | α along a (10⁻⁶/K) | along b | along c | α volume | Volume over the static one (%) | Cp (J/(K mol of atoms)) |
| --- | --- | --- | --- | --- | --- | --- | --- |
| 30 | 1.387 | 3.95 | 7.56 | −7.37 | 2.97 | 1.186 | 0.972 |
| 40 | 1.358 | 5.74 | 9.80 | −8.70 | 5.64 | 1.190 | 1.889 |
| 50 | 1.359 | 7.53 | 11.54 | −9.03 | 9.06 | 1.198 | 3.033 |
| 75 | 1.359 | 11.71 | 14.88 | −7.83 | 18.66 | 1.232 | 6.253 |
| 100 | 1.339 | 15.08 | 17.46 | −5.88 | 27.28 | 1.290 | 9.298 |
| 125 | 1.313 | 17.63 | 19.50 | −4.05 | 34.17 | 1.367 | 11.894 |
| 150 | 1.290 | 19.54 | 21.11 | −2.52 | 39.50 | 1.460 | 14.037 |
| 200 | 1.251 | 22.09 | 23.38 | −0.27 | 46.81 | 1.677 | 17.231 |
| 250 | 1.224 | 23.64 | 24.81 | 1.18 | 51.34 | 1.923 | 19.406 |
| 300 | 1.205 | 24.64 | 25.76 | 2.14 | 54.27 | 2.188 | 20.936 |
| 350 | 1.192 | 25.31 | 26.41 | 2.80 | 56.25 | 2.464 | 22.051 |
| 400 | 1.182 | 25.77 | 26.87 | 3.26 | 57.64 | 2.749 | 22.893 |
| 450 | 1.174 | 26.11 | 27.21 | 3.60 | 58.65 | 3.040 | 23.550 |
| 500 | 1.169 | 26.36 | 27.46 | 3.85 | 59.41 | 3.335 | 24.077 |
| 600 | 1.161 | 26.70 | 27.80 | 4.19 | 60.43 | 3.935 | 24.882 |
| 700 | 1.156 | 26.92 | 28.02 | 4.41 | 61.07 | 4.543 | 25.484 |

Under 30 K the mesh is too coarse for the few modes that count. By 800 K the strain from warming has passed 1.7% in the mean or 3% in one direction, and a theory of first order gives no value.

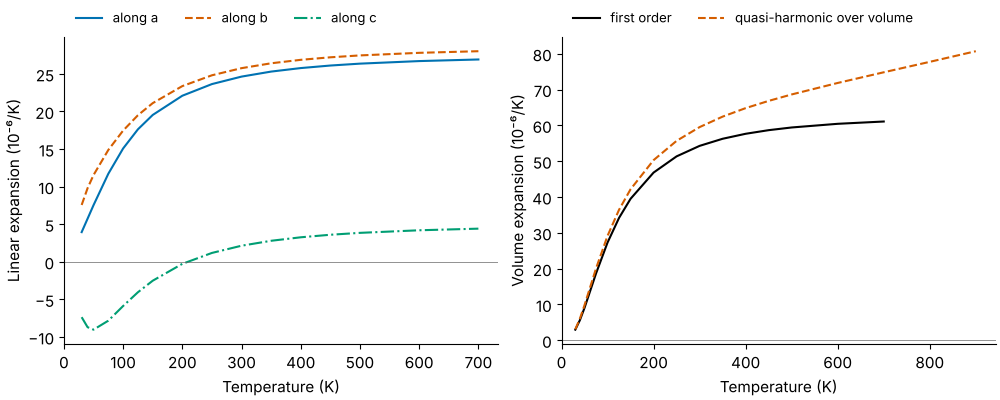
The coefficients of thermal expansion of F3, along the conventional cell's axes to first order (left) and of its volume (right). The first-order curves end before the strain from warming passes 1.7% in the mean or 3% in one direction. The quasi-harmonic curve ends where its least free energy leaves the volumes in the fit, or at 1,000 K.

#### The quasi-harmonic approximation over volume

At each of these volumes the cell's shape and the atoms were relaxed in the static potential, and the phonons were calculated again. Energies are in meV per atom, the static one being measured from the static minimum.

| Change (%) | Volume (Å³/atom) | Static energy | Static pressure (GPa) | Lowest mode (THz) | Mean (THz) | Phonons' free energy at 0 K | 300 K | 600 K | 900 K | In the fit |
| --- | --- | --- | --- | --- | --- | --- | --- | --- | --- | --- |
| −3.5 | 13.101 | 3.07 | 2.145 | 0.37 | 9.598 | 59.54 | 29.95 | −61.80 | −191.16 | yes |
| −2.0 | 13.305 | 0.97 | 1.173 | 0.36 | 9.455 | 58.66 | 28.37 | −64.61 | −195.29 | yes |
| −1.0 | 13.440 | 0.24 | 0.569 | 0.34 | 9.363 | 58.08 | 27.33 | −66.48 | −198.03 | yes |
| 0.0 | 13.576 | 0.00 | 0.000 | 0.32 | 9.272 | 57.52 | 26.30 | −68.33 | −200.74 | yes |
| 1.0 | 13.712 | 0.23 | −0.537 | 0.31 | 9.184 | 56.97 | 25.29 | −70.16 | −203.42 | yes |
| 2.0 | 13.848 | 0.90 | −1.044 | 0.28 | 9.098 | 56.44 | 24.27 | −72.00 | −206.12 | yes |
| 3.5 | 14.051 | 2.68 | −1.748 | 0.28 | 8.972 | 55.66 | 22.79 | −74.68 | −210.06 | yes |
| 5.0 | 14.255 | 5.32 | −2.389 | 0.27 | 8.850 | 54.90 | 21.28 | −77.42 | −214.10 | yes |
| 7.0 | 14.526 | 10.03 | −3.154 | 0.25 | 8.698 | 53.96 | 19.36 | −80.96 | −219.30 | yes |
| 9.5 | 14.866 | 17.60 | −3.963 | 0.08i | 8.521 | 52.86 | 16.93 | −85.45 | −225.93 | no |

Modes that are imaginary or under 0.1 THz are left out of the sums, and take their entropy with them. So the fit uses the longest run of volumes round the static one in which a real lowest mode keeps a third of its frequency, the share that is left out changes by under 0.05%, the cell relaxed, and the results lie on smooth curves.

The static energy is fitted by a third-order Birch–Murnaghan curve, which gives the calculated pressures within 0.01 GPa, and the phonons' free energy by a parabola, which misses it at 300 K by at most 0.017 meV per atom. Their sum F is least at the equilibrium volume. There B = V·∂²F/∂V², α = (∂s/∂V)/B with s the entropy, and Cp = Cv + T·V·B·α².

| T (K) | Volume (Å³/atom) | B (GPa) | α volume (10⁻⁶/K) | The same to first order | Cp (J/(K mol of atoms)) |
| --- | --- | --- | --- | --- | --- |
| 0 | 13.7377 | 53.6 | 0.0 | 0.0 | 0.000 |
| 50 | 13.7399 | 53.6 | 9.8 | 9.1 | 3.118 |
| 75 | 13.7449 | 53.4 | 20.1 | 18.7 | 6.380 |
| 100 | 13.7534 | 53.2 | 29.2 | 27.3 | 9.434 |
| 125 | 13.7648 | 52.9 | 36.4 | 34.2 | 12.022 |
| 150 | 13.7784 | 52.6 | 42.2 | 39.5 | 14.150 |
| 200 | 13.8104 | 51.9 | 50.3 | 46.8 | 17.308 |
| 250 | 13.8471 | 51.1 | 55.7 | 51.3 | 19.449 |
| 300 | 13.8870 | 50.4 | 59.5 | 54.3 | 20.950 |
| 350 | 13.9295 | 49.6 | 62.4 | 56.3 | 22.041 |
| 400 | 13.9740 | 48.9 | 64.8 | 57.6 | 22.864 |
| 450 | 14.0200 | 48.1 | 66.8 | 58.7 | 23.506 |
| 500 | 14.0677 | 47.3 | 68.6 | 59.4 | 24.025 |
| 600 | 14.1668 | 45.8 | 71.8 | 60.4 | 24.828 |
| 700 | 14.2712 | 44.2 | 74.8 | 61.1 | 25.449 |
| 800 | 14.3803 | 42.7 | 77.7 | none | 25.974 |
| 900 | 14.4947 | 41.1 | 80.7 | none | 26.451 |

By 1000 K the least free energy has left the volumes in the fit, and no value is given.

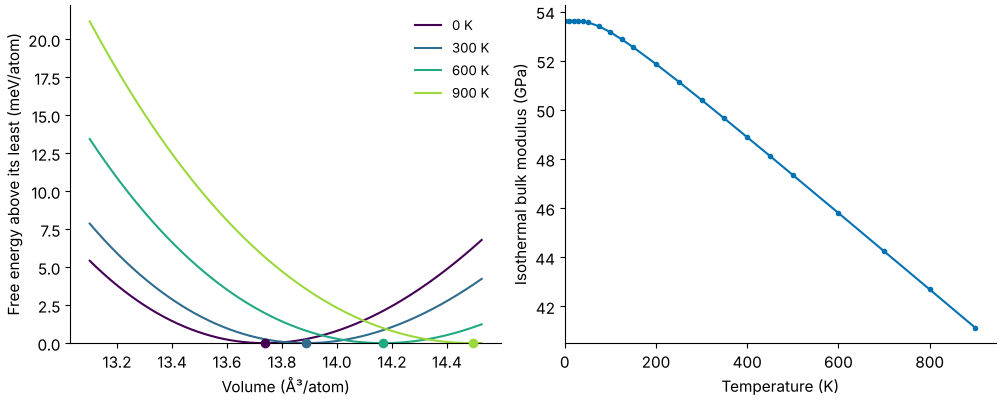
The fitted quasi-harmonic free energy of F3 against volume, each curve measured from its own lowest value, with a dot on each minimum that lies inside the range (left). The bulk modulus is the curvature at the minimum (right).

#### Error bars

A repeat of F3 in a supercell of 231 atoms had atoms that moved by 0.85 Å under one sign of the xz strain and 0.03 Å under the other, and so fell into another minimum, so it gives no value, and the results are sensitive to those settings.

The fit over volume was repeated without an outer volume.

| Fit | B (GPa) | α volume (10⁻⁶/K) |
| --- | --- | --- |
| All volumes | 50.40 | 59.51 |
| Without the smallest | 50.38 | 59.52 |
| Without the largest | 50.50 | 59.40 |

The potential was tested against r²SCAN+rVV10 in a cell of 33 atoms of F3, at rest and with every atom moved at random by about 0.06 Å along each axis, one way and then the opposite way. The part of the forces that changes sign is harmonic, and the part that keeps its sign is anharmonic.

| Part | DFT's rms force (eV/Å) | The potential's over DFT's, by least squares | Rms miss |
| --- | --- | --- | --- |
| Harmonic | 1.0910 | 0.99 | 2% |
| Anharmonic | 0.2754 | 1.00 | 3% |

Scaling each set of constants to match DFT gives a further row. The expansion goes as the cubic constants over the square of the harmonic ones, γ as their plain ratio, B as the harmonic ones, and the entropy as −1.5R times their logarithm.

| Value | Source | Arithmetic | Change |
| --- | --- | --- | --- |
| Volume expansion, first order (10⁻⁶/K) | the two theories | 59.51 − 54.27 | 5.24 |
| Volume expansion, first order (10⁻⁶/K) | the potential against DFT | 54.27 × (0.99²/1.00 − 1) | −1.08 |
| Volume expansion, quasi-harmonic over volume (10⁻⁶/K) | the two theories | 54.27 − 59.51 | −5.24 |
| Volume expansion, quasi-harmonic over volume (10⁻⁶/K) | the fit's range | 59.40 − 59.51 | −0.11 |
| Volume expansion, quasi-harmonic over volume (10⁻⁶/K) | the potential against DFT | 59.51 × (0.99²/1.00 − 1) | −1.18 |
| Grüneisen parameter, αBV/Cv | the two theories | 5.24 × 0.0222, which is BV/Cv in 10⁶ K | 0.12 |
| Grüneisen parameter, αBV/Cv | the potential against DFT | 1.21 × (0.99/1.00 − 1) | −0.01 |
| Cp (J/(K mol of atoms)) | the expansion's bar | 2 × 5.35/72.29 × 0.58, which is Cp − Cv; 72.29 is the sum of the principal expansions without their signs | 0.09 |
| Vibrational entropy (J/(K mol of atoms)) | the potential against DFT | 1.5R × ln 0.99 | −0.13 |
| Static bulk modulus (GPa) | the potential against DFT | 55.30 × (1/0.99 − 1) | 0.56 |
| Bulk modulus, quasi-harmonic over volume (GPa) | the fit's range | 50.50 − 50.40 | 0.10 |
| Bulk modulus, quasi-harmonic over volume (GPa) | the potential against DFT | 50.40 × (1/0.99 − 1) | 0.51 |

A value's bar is the root of the sum of the squares of its changes, and at least one in the last place that is printed.

### The polymorph's values

| At 300 K | Value | Error bar | The bar covers |
| --- | --- | --- | --- |
| Volume expansion, first order (10⁻⁶/K) | 54.3 | ±5.4 | the two theories; the potential against DFT |
| Volume expansion, quasi-harmonic over volume (10⁻⁶/K) | 59.5 | ±5.4 | the two theories; the fit's range; the potential against DFT |
| Grüneisen parameter, αBV/Cv | 1.21 | ±0.12 | the two theories; the potential against DFT |
| Cp (J/(K mol of atoms)) | 20.94 | ±0.09 | the expansion's bar |
| Vibrational entropy (J/(K mol of atoms)) | 22.04 | ±0.13 | the potential against DFT |
| Static bulk modulus (GPa) | 55.3 | ±0.6 | the potential against DFT |
| Bulk modulus, quasi-harmonic over volume (GPa) | 50.4 | ±0.5 | the fit's range; the potential against DFT |
| Cp (J/(g K)) | 0.736 | ±0.003 | the expansion's bar |
| Debye temperature of the hot limit, from the mean square frequency (K) | 666 | not calculated | nothing |

The linear expansion of F3 at 300 K, to first order and in 10⁻⁶/K, is:

| Run | Along a | Along b | Along c | Least principal value | Middle | Greatest |
| --- | --- | --- | --- | --- | --- | --- |
| Main | 24.6 | 25.8 | 2.1 | −9.0 | 20.1 | 43.2 |

As a test, six supercells were drawn from the harmonic phonons' own distribution of displacements, with zero-point motion. This is the rms force that the harmonic constants miss in them, as a share of the whole, at the first of 100, 300 and 600 K where it passes 40%. A large share need not shift an element's mean frequency much.

| T (K) | All atoms of F3 | O | Na | V | Sb | Ta |
| --- | --- | --- | --- | --- | --- | --- |
| 600 | 41% | 43% | 49% | 27% | 28% | 25% |

No bar covers anharmonicity beyond the quasi-harmonic level or the functional's error. The test against DFT enters only as overall ratios of the forces in a fixed cell, and strains nothing, so the potential's error can be far over these bars, most of all in the bulk modulus. A repeat of F3 in a supercell of 231 atoms had atoms that moved by 0.85 Å under one sign of the xz strain and 0.03 Å under the other, and so fell into another minimum, so it gives no value, and the results are sensitive to those settings. In F3 41% of the rms force at 600 K isn't harmonic, so its values at that temperature and above are rough. No separate long-range electric term is added to the phonons, so the splitting of longitudinal from transverse optical modes is missing at Γ and rough near it. Values above room temperature assume that the phase survives.

## Powder patterns and thermal motion of polymorph F3

DFT here is VASP in r²SCAN+rVV10.

The phonons here are calculated in the learned interatomic potential that was used for the structure search.

A powder pattern is how a laboratory would recognise the phase. The lines' places follow from the cell by Bragg's law, λ = 2d sin θ, and their strengths from the structure factor F = Σ f·exp(−2π² g·U·g)·exp(2πi g·r), summed over the atoms. Here g is the reciprocal vector of length 1/d, r an atom's place, U its tensor of mean square displacements, and f its scattering strength. For X-rays f starts at the atomic number and falls with sin θ/λ, and for neutrons it's a fixed length, which doesn't grow with the atomic number. Both come from standard tables for neutral, natural atoms. The wavelength is set to λ = 1.5406 Å (copper Kα₁) throughout.

Polymorph F3's values are those of ordering F3-1 (P1, 33 atoms) alone. It stands for 100% of the weight at 300 K, which is its own and that of any other orderings that weren't calculated and are assigned to it. It is periodic, so disorder among the sites isn't included.

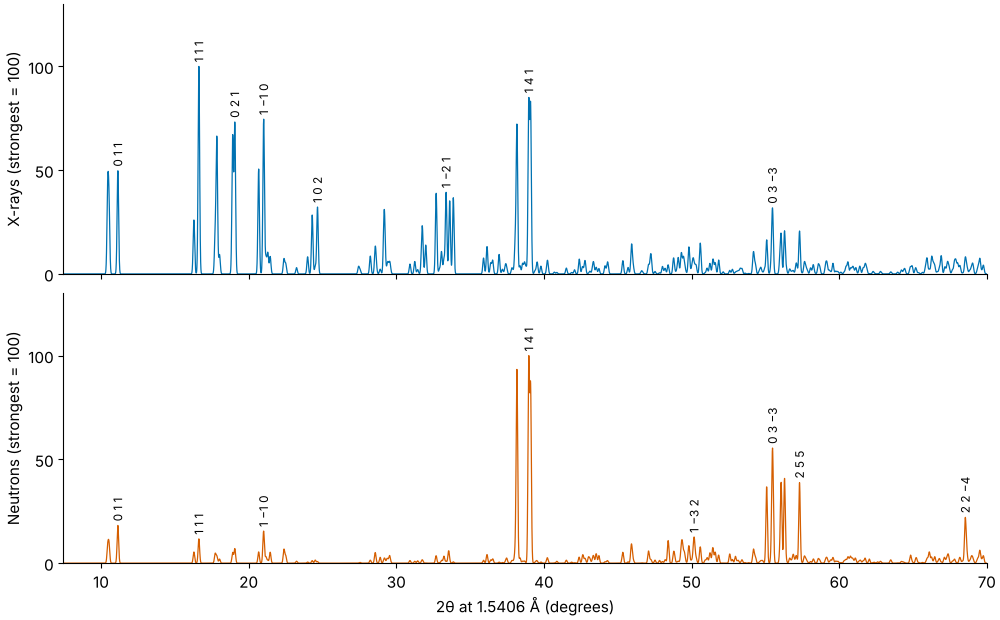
The calculated powder pattern of F3, for X-rays (top) and neutrons (bottom). Lines are given a full width of 0.12°, and some strong peaks are labelled, in the conventional cell of F3, by the reflection that adds the most at their top.

### Polymorph F3

DFT's static cell, in P1, has a = 5.671, b = 9.614 and c = 9.706 Å, with α = 61.5°, β = 74.5° and γ = 74.1°. The thermal strain comes from the learned potential's phonons in twelve strained cells. To first order it is the elastic compliance times Σ E·γ/V, where E is a mode's energy with its zero-point part, γ its Grüneisen tensor and V the volume. At 300 K that gives 0.93%, 0.96% and 0.25% along a, b and c. The cell then has a = 5.723, b = 9.707 and c = 9.730 Å, with α = 61.5°, β = 75.0° and γ = 73.8°, which is 2.2% larger in volume. The fractional coordinates are left as DFT's.

#### Thermal motion

An atom of mass m has U = Σ E·e·e*/(m·ω²), averaged over the mesh's wave vectors and summed over the branches, where E is a mode's energy with its zero-point part and e the atom's part of its eigenvector. These come from the learned potential's harmonic phonons, on a mesh of 10×6×6. A finite mesh misses a little of the longest waves' motion. At 300 K the distinct sites have the following, in Å², with B = 8π²U for the mean.

| Element and Wyckoff letter | x | y | z | Least U | Middle | Greatest | Mean U | B |
| --- | --- | --- | --- | --- | --- | --- | --- | --- |
| O a | 0.9579 | 0.0420 | 0.0296 | 0.0060 | 0.0092 | 0.0096 | 0.0082 | 0.65 |
| O a | 0.0225 | 0.5317 | 0.2924 | 0.0072 | 0.0180 | 0.0822 | 0.0358 | 2.83 |
| O a | 0.2521 | 0.1994 | 0.1781 | 0.0060 | 0.0077 | 0.0086 | 0.0074 | 0.59 |
| O a | 0.8407 | 0.2394 | 0.5006 | 0.0078 | 0.0114 | 0.0229 | 0.0140 | 1.11 |
| O a | 0.5542 | 0.5245 | 0.4916 | 0.0098 | 0.0155 | 0.0194 | 0.0149 | 1.18 |
| O a | 0.6502 | 0.7105 | 0.6829 | 0.0065 | 0.0086 | 0.0102 | 0.0085 | 0.67 |
| O a | 0.5216 | 0.1922 | 0.8822 | 0.0061 | 0.0073 | 0.0091 | 0.0075 | 0.59 |
| O a | 0.6874 | 0.3407 | 0.0329 | 0.0061 | 0.0075 | 0.0095 | 0.0077 | 0.61 |
| O a | 0.5233 | 0.8938 | 0.1725 | 0.0064 | 0.0075 | 0.0094 | 0.0078 | 0.62 |
| O a | 0.6861 | 0.0419 | 0.3224 | 0.0057 | 0.0075 | 0.0105 | 0.0079 | 0.62 |
| O a | 0.9954 | 0.3998 | 0.6243 | 0.0093 | 0.0127 | 0.0207 | 0.0142 | 1.12 |
| O a | 0.1753 | 0.8589 | 0.5656 | 0.0068 | 0.0080 | 0.0131 | 0.0093 | 0.73 |
| O a | 0.3280 | 0.0080 | 0.7000 | 0.0064 | 0.0082 | 0.0151 | 0.0099 | 0.78 |
| O a | 0.1645 | 0.5931 | 0.8489 | 0.0062 | 0.0086 | 0.0237 | 0.0128 | 1.01 |
| O a | 0.3580 | 0.7233 | 0.9781 | 0.0067 | 0.0079 | 0.0167 | 0.0104 | 0.82 |
| Na a | 0.7614 | 0.5911 | 0.9327 | 0.0101 | 0.0104 | 0.0152 | 0.0119 | 0.94 |
| Na a | 0.2862 | 0.4588 | 0.0917 | 0.0082 | 0.0105 | 0.0120 | 0.0102 | 0.81 |
| Na a | 0.1077 | 0.9721 | 0.2606 | 0.0084 | 0.0104 | 0.0164 | 0.0117 | 0.93 |
| Na a | 0.4041 | 0.6553 | 0.2391 | 0.0128 | 0.0141 | 0.0258 | 0.0176 | 1.39 |
| Na a | 0.3692 | 0.9697 | 0.9479 | 0.0079 | 0.0087 | 0.0117 | 0.0094 | 0.75 |
| Na a | 0.4132 | 0.2595 | 0.6422 | 0.0122 | 0.0132 | 0.0146 | 0.0133 | 1.05 |
| Na a | 0.9258 | 0.1281 | 0.7734 | 0.0091 | 0.0107 | 0.0151 | 0.0116 | 0.92 |
| Na a | 0.5841 | 0.4451 | 0.7821 | 0.0077 | 0.0112 | 0.0163 | 0.0118 | 0.93 |
| Na a | 0.1044 | 0.2821 | 0.9478 | 0.0082 | 0.0123 | 0.0160 | 0.0122 | 0.96 |
| Na a | 0.0751 | 0.6241 | 0.6214 | 0.0089 | 0.0128 | 0.0195 | 0.0137 | 1.08 |
| Na a | 0.9300 | 0.7894 | 0.0981 | 0.0100 | 0.0138 | 0.0194 | 0.0144 | 1.14 |
| Na a | 0.5680 | 0.7967 | 0.4268 | 0.0076 | 0.0107 | 0.0138 | 0.0107 | 0.85 |
| Na a | 0.2769 | 0.1093 | 0.4370 | 0.0079 | 0.0119 | 0.0125 | 0.0107 | 0.85 |
| Na a | 0.7655 | 0.9721 | 0.5658 | 0.0103 | 0.0107 | 0.0142 | 0.0117 | 0.93 |
| Na a | 0.8423 | 0.2625 | 0.2536 | 0.0087 | 0.0110 | 0.0121 | 0.0106 | 0.84 |
| V a | 0.8568 | 0.4273 | 0.4738 | 0.0059 | 0.0075 | 0.0171 | 0.0102 | 0.80 |
| Sb a | 0.6041 | 0.1188 | 0.1029 | 0.0044 | 0.0045 | 0.0055 | 0.0048 | 0.38 |
| Ta a | 0.3251 | 0.7828 | 0.7560 | 0.0049 | 0.0055 | 0.0063 | 0.0056 | 0.44 |

| T (K) | Mean U of O | Mean U of Na | Mean U of V | Mean U of Sb | Mean U of Ta |
| --- | --- | --- | --- | --- | --- |
| 0 | 0.0037 | 0.0039 | 0.0019 | 0.0009 | 0.0009 |
| 100 | 0.0054 | 0.0054 | 0.0039 | 0.0018 | 0.0020 |
| 200 | 0.0084 | 0.0085 | 0.0069 | 0.0033 | 0.0038 |
| 300 | 0.0118 | 0.0121 | 0.0102 | 0.0048 | 0.0056 |
| 400 | 0.0152 | 0.0158 | 0.0134 | 0.0063 | 0.0074 |
| 600 | 0.0224 | 0.0234 | 0.0199 | 0.0094 | 0.0110 |
| 900 | 0.0332 | 0.0348 | 0.0298 | 0.0141 | 0.0165 |

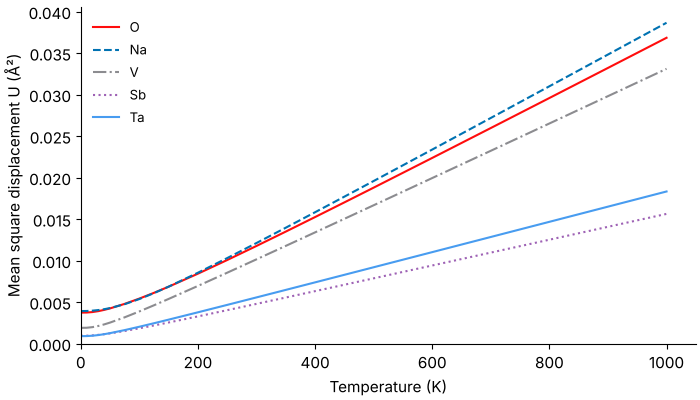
The harmonic mean square displacement along one direction in F3, averaged over directions and over each element's atoms. What remains at 0 K is zero-point motion.

#### The strongest X-ray line, worked through

For 1 1 1, d = 5.3270 Å, so 2θ = 16.63° and sin θ/λ = 0.0939 per Å. Each element's sum is over its atoms in the calculated cell of 33, and holds their phases and thermal factors.

| Element | f (electrons) | Sum, real part | Imaginary part |
| --- | --- | --- | --- |
| O | 7.33 | 1.529 | −2.859 |
| Na | 9.86 | −1.097 | 2.695 |
| V | 20.70 | 0.049 | −0.987 |
| Sb | 47.63 | 0.457 | −0.886 |
| Ta | 69.22 | 0.653 | −0.752 |

Adding f times each sum gives |F| = 128.7 electrons. The line's strength is |F|² times the number of equivalent reflections, 2, times the Lorentz and polarisation factor (1 + cos²2θ)/(sin²θ·cos θ) = 92.7. Neutrons have the same form without the factor 1 + cos²2θ.

#### Lines

From 2θ = 3.1° to 70°, 297 distinct reflections reach 1% of the strongest for X-rays or for neutrons. These are the 150 strongest. Reflections that overlap are listed apart.

| h k l | d (Å) | 2θ (°) | Equivalents | X-ray F (electrons) | X-ray strength (strongest = 100) | Neutron F (fm) | Neutron strength (strongest = 100) |
| --- | --- | --- | --- | --- | --- | --- | --- |
| 0 0 1 | 8.4547 | 10.45 | 2 | 50.3 | 39.2 | 10.5 | 8.3 |
| 0 1 0 | 8.3850 | 10.54 | 2 | 45.0 | 30.9 | 11.2 | 9.2 |
| 0 1 1 | 7.9351 | 11.14 | 2 | 60.4 | 49.7 | 17.1 | 19.3 |
| 1 0 0 | 5.4362 | 16.29 | 2 | 64.3 | 26.0 | 13.6 | 5.7 |
| 1 1 1 | 5.3270 | 16.63 | 2 | 128.7 | 100.0 | 20.4 | 12.4 |
| 1 1 0 | 4.9974 | 17.73 | 2 | 58.8 | 18.3 | 13.5 | 4.8 |
| 0 1 −1 | 4.9664 | 17.85 | 2 | 111.3 | 64.7 | 11.5 | 3.5 |
| 1 0 1 | 4.9167 | 18.03 | 2 | 42.6 | 9.3 | 9.1 | 2.1 |
| 0 1 2 | 4.6871 | 18.92 | 2 | 119.3 | 65.9 | 15.3 | 5.4 |
| 0 2 1 | 4.6514 | 19.06 | 2 | 125.8 | 72.1 | 18.0 | 7.4 |
| 1 0 −1 | 4.2918 | 20.68 | 2 | 114.5 | 50.5 | 17.2 | 5.8 |
| 0 0 2 | 4.2273 | 21.00 | 2 | 56.4 | 11.9 | 16.7 | 5.3 |
| 1 −1 0 | 4.2227 | 21.02 | 2 | 130.8 | 63.7 | 24.6 | 11.5 |
| 0 2 0 | 4.1925 | 21.17 | 2 | 46.0 | 7.8 | 13.0 | 3.1 |
| 1 2 1 | 4.1682 | 21.30 | 2 | 52.6 | 10.0 | 8.6 | 1.3 |
| 1 1 2 | 4.1374 | 21.46 | 2 | 48.5 | 8.4 | 17.5 | 5.6 |
| 0 2 2 | 3.9675 | 22.39 | 2 | 46.7 | 7.1 | 20.4 | 7.0 |
| −1 1 1 | 3.9466 | 22.51 | 2 | 38.7 | 4.8 | 14.9 | 3.7 |
| 1 2 2 | 3.8235 | 23.25 | 2 | 31.7 | 3.0 | 8.0 | 1.0 |
| 1 1 −1 | 3.7057 | 24.00 | 2 | 54.1 | 8.3 | 6.2 | 0.6 |
| 1 2 0 | 3.6590 | 24.31 | 2 | 101.6 | 28.4 | 9.5 | 1.3 |
| 1 −1 1 | 3.6288 | 24.51 | 2 | 35.5 | 3.4 | 10.6 | 1.6 |
| 1 0 2 | 3.6067 | 24.66 | 2 | 109.9 | 32.2 | 7.6 | 0.8 |
| 0 1 −2 | 3.2471 | 27.45 | 2 | 40.3 | 3.5 | 2.3 | 0.1 |
| −1 1 2 | 3.1575 | 28.24 | 2 | 65.5 | 8.6 | 12.0 | 1.5 |
| −1 2 1 | 3.1226 | 28.56 | 2 | 52.8 | 5.5 | 16.5 | 2.8 |
| 1 0 −2 | 3.1201 | 28.59 | 2 | 59.9 | 7.0 | 16.0 | 2.7 |
| 0 1 3 | 3.1138 | 28.65 | 2 | 38.7 | 2.9 | 3.5 | 0.1 |
| 0 3 1 | 3.0860 | 28.91 | 2 | 34.7 | 2.3 | 17.1 | 3.0 |
| 1 3 2 | 3.0594 | 29.17 | 2 | 98.6 | 18.2 | 7.6 | 0.6 |
| 1 2 3 | 3.0538 | 29.22 | 2 | 92.4 | 15.9 | 13.5 | 1.8 |
| 0 2 3 | 3.0315 | 29.44 | 2 | 49.0 | 4.4 | 10.1 | 1.0 |
| 1 1 3 | 3.0210 | 29.55 | 2 | 49.3 | 4.4 | 18.9 | 3.5 |
| 1 2 −1 | 2.8891 | 30.93 | 2 | 53.7 | 4.8 | 12.2 | 1.3 |
| 2 1 1 | 2.8598 | 31.25 | 2 | 61.1 | 6.0 | 10.4 | 1.0 |
| 0 0 3 | 2.8182 | 31.72 | 2 | 83.0 | 10.8 | 9.6 | 0.8 |
| −1 2 2 | 2.8135 | 31.78 | 2 | 100.9 | 15.8 | 11.8 | 1.2 |
| 0 3 0 | 2.7950 | 32.00 | 2 | 95.3 | 13.9 | 3.2 | 0.1 |
| 2 1 0 | 2.7365 | 32.70 | 2 | 71.8 | 7.5 | 14.0 | 1.6 |
| 1 1 −2 | 2.7360 | 32.70 | 2 | 143.3 | 30.0 | 14.7 | 1.8 |
| 2 0 1 | 2.7074 | 33.06 | 2 | 82.8 | 9.8 | 5.4 | 0.2 |
| 1 3 0 | 2.6940 | 33.23 | 2 | 70.4 | 7.0 | 21.2 | 3.6 |
| 1 −2 1 | 2.6826 | 33.37 | 2 | 163.3 | 37.3 | 9.1 | 0.7 |
| 1 0 3 | 2.6692 | 33.55 | 2 | 52.8 | 3.9 | 28.2 | 6.2 |
| 2 2 2 | 2.6635 | 33.62 | 2 | 156.7 | 33.8 | 8.1 | 0.5 |
| 0 3 3 | 2.6450 | 33.86 | 2 | 164.6 | 36.7 | 9.4 | 0.7 |
| 2 2 0 | 2.4987 | 35.91 | 2 | 80.2 | 7.7 | 14.6 | 1.5 |
| 0 2 −2 | 2.4832 | 36.14 | 2 | 78.3 | 7.2 | 22.9 | 3.5 |
| 2 0 −1 | 2.4825 | 36.15 | 2 | 71.7 | 6.0 | 11.4 | 0.9 |
| −1 1 3 | 2.4665 | 36.40 | 2 | 66.9 | 5.2 | 15.7 | 1.6 |
| 2 0 2 | 2.4583 | 36.52 | 2 | 58.7 | 4.0 | 3.1 | 0.1 |
| −1 3 1 | 2.4299 | 36.96 | 2 | 91.6 | 9.4 | 9.0 | 0.5 |
| 2 2 3 | 2.4020 | 37.41 | 2 | 52.6 | 3.0 | 9.7 | 0.6 |
| 0 1 −3 | 2.3761 | 37.83 | 2 | 51.9 | 2.9 | 14.3 | 1.3 |
| 1 0 −3 | 2.3628 | 38.05 | 2 | 90.1 | 8.5 | 13.8 | 1.2 |
| 2 3 1 | 2.3615 | 38.08 | 2 | 67.0 | 4.7 | 24.1 | 3.6 |
| −2 1 1 | 2.3557 | 38.17 | 2 | 259.5 | 70.2 | 126.9 | 98.5 |
| 0 2 4 | 2.3435 | 38.38 | 2 | 61.8 | 3.9 | 21.1 | 2.7 |
| 2 1 3 | 2.3332 | 38.55 | 2 | 69.6 | 4.9 | 13.0 | 1.0 |
| 0 4 2 | 2.3257 | 38.68 | 2 | 72.9 | 5.4 | 13.6 | 1.1 |
| 1 −3 0 | 2.3193 | 38.80 | 2 | 55.2 | 3.1 | 2.7 | 0.0 |
| 1 4 1 | 2.3092 | 38.97 | 2 | 280.9 | 78.6 | 130.3 | 100.0 |
| 1 1 4 | 2.3020 | 39.10 | 2 | 277.3 | 76.0 | 121.6 | 86.5 |
| 1 2 −2 | 2.2769 | 39.55 | 2 | 74.1 | 5.3 | 11.8 | 0.8 |
| 1 3 −1 | 2.2632 | 39.80 | 2 | 62.9 | 3.8 | 10.1 | 0.6 |
| 1 −2 2 | 2.2409 | 40.21 | 2 | 56.6 | 3.0 | 18.1 | 1.8 |
| 1 −1 3 | 2.2383 | 40.26 | 2 | 69.0 | 4.4 | 15.3 | 1.3 |
| 2 −1 2 | 2.1301 | 42.40 | 2 | 79.9 | 5.3 | 10.6 | 0.6 |
| −2 1 2 | 2.1188 | 42.64 | 2 | 40.7 | 1.4 | 26.5 | 3.5 |
| 2 −2 0 | 2.1113 | 42.80 | 2 | 78.2 | 4.9 | 19.5 | 1.9 |
| −2 2 1 | 2.1008 | 43.02 | 2 | 17.6 | 0.2 | 24.3 | 2.9 |
| 1 4 4 | 2.0850 | 43.36 | 2 | 71.7 | 4.0 | 23.0 | 2.6 |
| 1 0 4 | 2.0769 | 43.54 | 2 | 64.2 | 3.2 | 31.5 | 4.8 |
| 2 2 4 | 2.0687 | 43.72 | 2 | 58.1 | 2.6 | 28.3 | 3.8 |
| 2 4 3 | 2.0501 | 44.14 | 2 | 71.7 | 3.9 | 12.3 | 0.7 |
| 2 3 4 | 2.0437 | 44.28 | 2 | 67.1 | 3.4 | 14.6 | 1.0 |
| 2 1 −2 | 2.0412 | 44.34 | 2 | 67.8 | 3.4 | 10.3 | 0.5 |
| 2 4 1 | 1.9980 | 45.35 | 2 | 88.7 | 5.6 | 31.0 | 4.3 |
| 0 4 4 | 1.9838 | 45.70 | 2 | 67.0 | 3.1 | 12.3 | 0.7 |
| 2 1 4 | 1.9750 | 45.91 | 2 | 72.1 | 3.6 | 34.9 | 5.4 |
| −2 2 2 | 1.9733 | 45.95 | 2 | 114.4 | 9.0 | 32.7 | 4.7 |
| 1 2 5 | 1.9287 | 47.08 | 2 | 67.0 | 2.9 | 30.7 | 4.0 |
| 1 3 5 | 1.9236 | 47.21 | 2 | 93.2 | 5.6 | 16.7 | 1.2 |
| 1 5 3 | 1.9214 | 47.27 | 2 | 94.6 | 5.8 | 15.7 | 1.0 |
| 2 3 −1 | 1.8927 | 48.03 | 2 | 76.1 | 3.6 | 14.1 | 0.8 |
| 3 2 1 | 1.8789 | 48.41 | 2 | 57.4 | 2.0 | 28.2 | 3.2 |
| 0 2 5 | 1.8787 | 48.41 | 2 | 50.6 | 1.6 | 31.1 | 3.9 |
| 1 0 −4 | 1.8781 | 48.43 | 2 | 37.9 | 0.9 | 34.1 | 4.7 |
| 0 1 −4 | 1.8654 | 48.78 | 2 | 74.1 | 3.3 | 6.6 | 0.2 |
| −1 3 4 | 1.8646 | 48.80 | 2 | 53.0 | 1.7 | 27.3 | 3.0 |
| −1 4 3 | 1.8544 | 49.09 | 2 | 70.0 | 2.9 | 12.8 | 0.6 |
| 0 4 −1 | 1.8541 | 49.10 | 2 | 79.2 | 3.7 | 4.1 | 0.1 |
| −2 1 3 | 1.8465 | 49.31 | 2 | 102.5 | 6.2 | 30.2 | 3.6 |
| 1 2 −3 | 1.8444 | 49.37 | 2 | 23.6 | 0.3 | 43.3 | 7.3 |
| 3 1 0 | 1.8420 | 49.44 | 2 | 97.8 | 5.6 | 20.2 | 1.6 |
| 1 5 1 | 1.8406 | 49.48 | 2 | 68.4 | 2.7 | 27.7 | 3.0 |
| 1 1 5 | 1.8386 | 49.54 | 2 | 56.9 | 1.9 | 28.0 | 3.0 |
| 2 4 0 | 1.8295 | 49.80 | 2 | 97.5 | 5.5 | 34.1 | 4.5 |
| 1 4 −1 | 1.8285 | 49.83 | 2 | 76.5 | 3.4 | 30.1 | 3.5 |
| 3 0 1 | 1.8283 | 49.84 | 2 | 91.0 | 4.7 | 19.1 | 1.4 |
| −2 3 1 | 1.8215 | 50.03 | 2 | 76.1 | 3.3 | 13.5 | 0.7 |
| 0 1 5 | 1.8188 | 50.12 | 2 | 102.7 | 6.0 | 30.6 | 3.6 |
| 1 −3 2 | 1.8169 | 50.17 | 2 | 41.3 | 1.0 | 47.5 | 8.6 |
| 1 −1 4 | 1.8155 | 50.21 | 2 | 53.5 | 1.6 | 28.2 | 3.0 |
| 3 0 0 | 1.8121 | 50.31 | 2 | 80.0 | 3.6 | 24.9 | 2.3 |
| 2 0 4 | 1.8033 | 50.57 | 2 | 117.3 | 7.6 | 33.5 | 4.2 |
| 0 5 1 | 1.8021 | 50.61 | 2 | 117.3 | 7.6 | 34.2 | 4.4 |
| −2 2 3 | 1.7817 | 51.23 | 2 | 82.5 | 3.7 | 27.3 | 2.7 |
| 2 3 5 | 1.7806 | 51.27 | 2 | 56.1 | 1.7 | 28.1 | 2.9 |
| 3 3 3 | 1.7757 | 51.42 | 2 | 51.3 | 1.4 | 31.6 | 3.6 |
| 2 5 2 | 1.7746 | 51.45 | 2 | 95.0 | 4.8 | 33.5 | 4.1 |
| −2 3 2 | 1.7697 | 51.60 | 2 | 99.6 | 5.3 | 39.0 | 5.5 |
| 2 2 5 | 1.7623 | 51.84 | 2 | 107.0 | 6.0 | 30.5 | 3.3 |
| 0 4 5 | 1.7390 | 52.59 | 2 | 58.3 | 1.7 | 36.6 | 4.7 |
| 2 1 −3 | 1.7272 | 52.97 | 2 | 39.3 | 0.8 | 31.4 | 3.4 |
| 1 5 0 | 1.6920 | 54.16 | 2 | 77.7 | 2.9 | 23.9 | 1.9 |
| 3 −1 1 | 1.6909 | 54.20 | 2 | 84.3 | 3.4 | 26.1 | 2.3 |
| 1 0 5 | 1.6872 | 54.33 | 2 | 93.6 | 4.1 | 29.9 | 3.0 |
| 3 3 0 | 1.6658 | 55.09 | 2 | 181.9 | 15.1 | 109.4 | 39.0 |
| 0 3 −3 | 1.6555 | 55.46 | 2 | 204.2 | 18.7 | 102.4 | 33.8 |
| −1 2 5 | 1.6541 | 55.51 | 2 | 185.3 | 15.4 | 99.4 | 31.8 |
| 3 2 −1 | 1.6410 | 55.99 | 2 | 119.2 | 6.2 | 37.9 | 4.6 |
| 3 0 3 | 1.6389 | 56.07 | 2 | 198.7 | 17.3 | 112.2 | 39.9 |
| −1 5 2 | 1.6328 | 56.30 | 2 | 209.5 | 19.0 | 114.3 | 41.1 |
| −1 1 5 | 1.6298 | 56.41 | 2 | 82.5 | 2.9 | 20.1 | 1.3 |
| 3 −1 2 | 1.6123 | 57.08 | 2 | 94.4 | 3.7 | 33.1 | 3.4 |
| 2 5 5 | 1.6063 | 57.31 | 2 | 219.1 | 20.0 | 115.9 | 41.1 |
| 1 2 6 | 1.5980 | 57.64 | 2 | 87.5 | 3.2 | 26.4 | 2.1 |
| 1 6 2 | 1.5955 | 57.73 | 2 | 84.8 | 2.9 | 25.1 | 1.9 |
| 3 0 −2 | 1.5826 | 58.25 | 2 | 84.6 | 2.9 | 24.3 | 1.8 |
| 1 −2 4 | 1.5744 | 58.58 | 2 | 93.1 | 3.4 | 13.7 | 0.6 |
| −2 4 1 | 1.5720 | 58.68 | 2 | 89.8 | 3.2 | 21.7 | 1.4 |
| 0 3 6 | 1.5624 | 59.08 | 2 | 90.6 | 3.2 | 23.7 | 1.6 |
| 2 0 −4 | 1.5601 | 59.18 | 2 | 93.0 | 3.4 | 25.3 | 1.9 |
| 0 6 3 | 1.5505 | 59.58 | 2 | 102.0 | 4.0 | 30.1 | 2.6 |
| 3 5 5 | 1.4368 | 64.84 | 2 | 81.7 | 2.1 | 38.4 | 3.7 |
| 2 5 −1 | 1.4152 | 65.95 | 2 | 103.2 | 3.3 | 11.5 | 0.3 |
| 0 4 −3 | 1.4122 | 66.11 | 2 | 71.6 | 1.6 | 35.6 | 3.1 |
| 0 0 6 | 1.4091 | 66.28 | 2 | 116.9 | 4.1 | 13.2 | 0.4 |
| −1 3 6 | 1.4053 | 66.48 | 2 | 104.1 | 3.3 | 35.9 | 3.2 |
| 0 6 0 | 1.3975 | 66.90 | 2 | 120.2 | 4.3 | 7.1 | 0.1 |
| 2 −1 5 | 1.3970 | 66.93 | 2 | 126.0 | 4.7 | 13.1 | 0.4 |
| 3 6 3 | 1.3894 | 67.34 | 2 | 107.1 | 3.4 | 3.2 | 0.0 |
| 1 6 6 | 1.3885 | 67.39 | 2 | 48.4 | 0.7 | 34.4 | 2.9 |
| 1 4 7 | 1.3810 | 67.80 | 2 | 124.7 | 4.5 | 5.8 | 0.1 |
| 3 3 6 | 1.3791 | 67.91 | 2 | 121.9 | 4.3 | 4.9 | 0.1 |
| 1 7 4 | 1.3770 | 68.03 | 2 | 127.0 | 4.6 | 4.5 | 0.0 |
| 2 2 −4 | 1.3680 | 68.54 | 2 | 139.3 | 5.5 | 91.9 | 19.9 |
| 1 3 −4 | 1.3666 | 68.62 | 2 | 94.6 | 2.5 | 51.4 | 6.2 |
| 1 −4 3 | 1.3509 | 69.53 | 2 | 109.4 | 3.3 | 43.0 | 4.3 |

### Limits

As a test, six supercells were drawn from the harmonic phonons' own distribution of displacements, with zero-point motion. This is the rms force that the harmonic constants miss in them, as a share of the whole, at the first of 100, 300 and 600 K where it passes 40%. A large share need not shift an element's mean frequency much.

| T (K) | All atoms of F3 | O | Na | V | Sb | Ta |
| --- | --- | --- | --- | --- | --- | --- |
| 600 | 41% | 43% | 49% | 27% | 28% | 25% |

Texture, absorption, anomalous scattering and diffuse scattering are left out. Each ordering is periodic, so lines that come only from its order would be weaker, broader or absent in a disordered sample. In F3 41% of the rms force at 600 K isn't harmonic, so its values at that temperature and above are rough. No separate long-range electric term is added to the phonons, so the splitting of longitudinal from transverse optical modes is missing at Γ and rough near it.

## Local structure and the atoms' vibrations of polymorph F3

The phonons here are calculated in the learned interatomic potential that was used for the structure search.

Total scattering and X-ray absorption fine structure see distances between atoms, blurred by vibration. Neighbours tend to move together, so the blur is less than their separate motions would give. For two atoms joined by the unit vector d, the mean square relative displacement is σ² = d·U₁·d + d·U₂·d − 2⟨(d·u₁)(d·u₂)⟩, where U is an atom's own mean square displacement and the last term is summed over all the phonons with their phases.

Polymorph F3's values are those of ordering F3-1 (P1, 33 atoms) alone. It stands for 100% of the weight at 300 K, which is its own and that of any other orderings that weren't calculated and are assigned to it. It is periodic, so disorder among the sites isn't included.

### Polymorph F3

The phonons are the learned potential's, from a supercell of 396 atoms and a mesh of 10×6×6 wave vectors. Distances are those of its static structure, with no thermal expansion.

#### Near contacts

Each row is a set of contacts that symmetry makes equal, in the first shell of its two elements. Two elements are listed if their shortest distance is within 1.25 times the larger of their nearest-neighbour distances. A shell ends at the widest gap in their distances that begins within 1.35 times the shortest. σ² is in Å². The last column is the share of the two atoms' separate motion at 300 K that their moving together removes.

| Pair | Length (Å) | In the primitive cell | σ² at 20 K | σ² at 100 K | σ² at 200 K | σ² at 300 K | σ² at 450 K | σ² at 600 K | Correlation |
| --- | --- | --- | --- | --- | --- | --- | --- | --- | --- |
| Na–O | 2.213 | 1 | 0.0049 | 0.0051 | 0.0062 | 0.0078 | 0.0107 | 0.0137 | 67% |
| Na–O | 2.226 | 1 | 0.0050 | 0.0052 | 0.0062 | 0.0078 | 0.0106 | 0.0136 | 61% |
| Na–O | 2.240 | 1 | 0.0048 | 0.0050 | 0.0059 | 0.0074 | 0.0100 | 0.0128 | 52% |
| Na–O | 2.246 | 1 | 0.0050 | 0.0052 | 0.0063 | 0.0079 | 0.0107 | 0.0137 | 54% |
| Na–O | 2.247 | 1 | 0.0051 | 0.0053 | 0.0064 | 0.0082 | 0.0111 | 0.0143 | 54% |
| Na–O | 2.248 | 1 | 0.0049 | 0.0051 | 0.0061 | 0.0076 | 0.0103 | 0.0132 | 50% |
| Na–O | 2.251 | 1 | 0.0051 | 0.0055 | 0.0070 | 0.0090 | 0.0124 | 0.0161 | 46% |
| Na–O | 2.256 | 1 | 0.0053 | 0.0055 | 0.0067 | 0.0086 | 0.0117 | 0.0151 | 55% |
| Na–O | 2.257 | 1 | 0.0054 | 0.0056 | 0.0070 | 0.0089 | 0.0123 | 0.0159 | 55% |
| Na–O | 2.258 | 1 | 0.0052 | 0.0054 | 0.0067 | 0.0085 | 0.0116 | 0.0149 | 52% |
| Na–O | 2.267 | 1 | 0.0055 | 0.0058 | 0.0073 | 0.0093 | 0.0129 | 0.0167 | 59% |
| Na–O | 2.268 | 1 | 0.0052 | 0.0056 | 0.0074 | 0.0096 | 0.0133 | 0.0173 | 44% |
| Na–O | 2.270 | 1 | 0.0051 | 0.0054 | 0.0065 | 0.0082 | 0.0112 | 0.0145 | 49% |
| Na–O | 2.271 | 1 | 0.0050 | 0.0053 | 0.0064 | 0.0081 | 0.0110 | 0.0141 | 50% |
| Na–O | 2.276 | 1 | 0.0050 | 0.0052 | 0.0063 | 0.0080 | 0.0108 | 0.0139 | 49% |
| Na–O | 2.276 | 1 | 0.0053 | 0.0057 | 0.0075 | 0.0098 | 0.0136 | 0.0176 | 41% |
| Na–O | 2.277 | 1 | 0.0054 | 0.0057 | 0.0071 | 0.0091 | 0.0126 | 0.0163 | 53% |
| Na–O | 2.278 | 1 | 0.0052 | 0.0055 | 0.0067 | 0.0085 | 0.0116 | 0.0150 | 49% |
| Na–O | 2.283 | 1 | 0.0055 | 0.0058 | 0.0073 | 0.0094 | 0.0130 | 0.0169 | 50% |
| Na–O | 2.284 | 1 | 0.0057 | 0.0060 | 0.0077 | 0.0100 | 0.0139 | 0.0180 | 53% |
| Na–O | 2.287 | 1 | 0.0052 | 0.0054 | 0.0066 | 0.0084 | 0.0114 | 0.0147 | 48% |
| Na–O | 2.292 | 1 | 0.0057 | 0.0061 | 0.0079 | 0.0102 | 0.0142 | 0.0184 | 49% |
| Na–O | 2.297 | 1 | 0.0056 | 0.0059 | 0.0074 | 0.0096 | 0.0133 | 0.0172 | 49% |
| Na–O | 2.298 | 1 | 0.0053 | 0.0055 | 0.0068 | 0.0087 | 0.0119 | 0.0153 | 47% |
| Na–O | 2.298 | 1 | 0.0054 | 0.0057 | 0.0070 | 0.0090 | 0.0124 | 0.0159 | 48% |
| Na–O | 2.309 | 1 | 0.0055 | 0.0060 | 0.0080 | 0.0106 | 0.0149 | 0.0193 | 40% |
| Na–O | 2.309 | 1 | 0.0057 | 0.0060 | 0.0076 | 0.0099 | 0.0138 | 0.0178 | 48% |
| Na–O | 2.313 | 1 | 0.0062 | 0.0071 | 0.0099 | 0.0134 | 0.0190 | 0.0248 | 39% |
| Na–O | 2.315 | 1 | 0.0057 | 0.0060 | 0.0076 | 0.0099 | 0.0137 | 0.0177 | 48% |
| Na–O | 2.316 | 1 | 0.0055 | 0.0058 | 0.0072 | 0.0092 | 0.0127 | 0.0165 | 46% |
| Na–O | 2.317 | 1 | 0.0058 | 0.0061 | 0.0078 | 0.0101 | 0.0141 | 0.0183 | 47% |
| Na–O | 2.319 | 1 | 0.0060 | 0.0067 | 0.0091 | 0.0121 | 0.0170 | 0.0222 | 52% |
| Na–O | 2.322 | 1 | 0.0061 | 0.0065 | 0.0085 | 0.0111 | 0.0156 | 0.0202 | 47% |
| Na–O | 2.324 | 1 | 0.0060 | 0.0064 | 0.0084 | 0.0110 | 0.0154 | 0.0200 | 44% |
| Na–O | 2.327 | 1 | 0.0057 | 0.0060 | 0.0076 | 0.0099 | 0.0137 | 0.0177 | 46% |
| Na–O | 2.327 | 1 | 0.0057 | 0.0061 | 0.0079 | 0.0104 | 0.0145 | 0.0188 | 45% |
| Na–O | 2.328 | 1 | 0.0060 | 0.0067 | 0.0091 | 0.0121 | 0.0171 | 0.0222 | 35% |
| Na–O | 2.330 | 1 | 0.0065 | 0.0072 | 0.0099 | 0.0132 | 0.0187 | 0.0244 | 46% |
| Na–O | 2.330 | 1 | 0.0055 | 0.0059 | 0.0074 | 0.0095 | 0.0131 | 0.0170 | 43% |
| Na–O | 2.331 | 1 | 0.0063 | 0.0068 | 0.0089 | 0.0118 | 0.0166 | 0.0216 | 47% |
| Na–O | 2.337 | 1 | 0.0066 | 0.0073 | 0.0098 | 0.0130 | 0.0184 | 0.0240 | 52% |
| Na–O | 2.344 | 1 | 0.0056 | 0.0060 | 0.0076 | 0.0098 | 0.0136 | 0.0176 | 39% |
| Na–O | 2.346 | 1 | 0.0063 | 0.0078 | 0.0118 | 0.0163 | 0.0235 | 0.0308 | 36% |
| Na–O | 2.361 | 1 | 0.0068 | 0.0076 | 0.0106 | 0.0144 | 0.0204 | 0.0267 | 42% |
| Na–O | 2.364 | 1 | 0.0061 | 0.0072 | 0.0102 | 0.0138 | 0.0196 | 0.0256 | 31% |
| Na–O | 2.367 | 1 | 0.0065 | 0.0070 | 0.0094 | 0.0125 | 0.0177 | 0.0230 | 41% |
| Na–O | 2.368 | 1 | 0.0071 | 0.0078 | 0.0107 | 0.0144 | 0.0204 | 0.0267 | 43% |
| Na–O | 2.368 | 1 | 0.0058 | 0.0063 | 0.0081 | 0.0107 | 0.0149 | 0.0193 | 35% |
| Na–O | 2.369 | 1 | 0.0059 | 0.0064 | 0.0083 | 0.0108 | 0.0151 | 0.0196 | 36% |
| Na–O | 2.372 | 1 | 0.0061 | 0.0066 | 0.0086 | 0.0113 | 0.0159 | 0.0206 | 35% |
| Na–O | 2.374 | 1 | 0.0068 | 0.0074 | 0.0100 | 0.0135 | 0.0190 | 0.0249 | 44% |
| Na–O | 2.379 | 1 | 0.0061 | 0.0071 | 0.0101 | 0.0137 | 0.0194 | 0.0254 | 32% |
| Na–O | 2.409 | 1 | 0.0072 | 0.0082 | 0.0116 | 0.0158 | 0.0226 | 0.0296 | 41% |
| Na–O | 2.414 | 1 | 0.0070 | 0.0083 | 0.0122 | 0.0167 | 0.0240 | 0.0315 | 36% |
| Na–O | 2.415 | 1 | 0.0073 | 0.0084 | 0.0119 | 0.0162 | 0.0232 | 0.0304 | 37% |
| Na–O | 2.420 | 1 | 0.0070 | 0.0080 | 0.0112 | 0.0151 | 0.0216 | 0.0282 | 35% |
| Na–O | 2.425 | 1 | 0.0072 | 0.0080 | 0.0111 | 0.0151 | 0.0215 | 0.0281 | 31% |
| Na–O | 2.438 | 1 | 0.0080 | 0.0093 | 0.0137 | 0.0189 | 0.0272 | 0.0357 | 31% |
| Na–O | 2.468 | 1 | 0.0082 | 0.0098 | 0.0145 | 0.0201 | 0.0290 | 0.0381 | 43% |
| Na–O | 2.492 | 1 | 0.0073 | 0.0083 | 0.0118 | 0.0161 | 0.0230 | 0.0301 | 23% |
| Na–O | 2.501 | 1 | 0.0085 | 0.0105 | 0.0158 | 0.0220 | 0.0318 | 0.0419 | 23% |
| Na–O | 2.505 | 1 | 0.0070 | 0.0094 | 0.0146 | 0.0206 | 0.0298 | 0.0392 | 12% |
| Na–O | 2.512 | 1 | 0.0090 | 0.0112 | 0.0171 | 0.0240 | 0.0348 | 0.0459 | 24% |
| Na–O | 2.524 | 1 | 0.0084 | 0.0098 | 0.0145 | 0.0201 | 0.0290 | 0.0381 | 29% |
| Na–O | 2.529 | 1 | 0.0086 | 0.0104 | 0.0155 | 0.0216 | 0.0312 | 0.0411 | 17% |
| Na–O | 2.548 | 1 | 0.0088 | 0.0114 | 0.0177 | 0.0249 | 0.0362 | 0.0478 | 19% |
| Na–O | 2.567 | 1 | 0.0107 | 0.0147 | 0.0240 | 0.0343 | 0.0504 | 0.0666 | 5% |
| Na–O | 2.614 | 1 | 0.0161 | 0.0342 | 0.0631 | 0.0931 | 0.1385 | 0.1841 | −11% |
| Na–O | 2.621 | 1 | 0.0090 | 0.0112 | 0.0171 | 0.0239 | 0.0347 | 0.0457 | 12% |
| Na–O | 2.782 | 1 | 0.0082 | 0.0114 | 0.0183 | 0.0259 | 0.0378 | 0.0499 | −5% |
| Na–O | 2.828 | 1 | 0.0088 | 0.0125 | 0.0204 | 0.0290 | 0.0424 | 0.0561 | −8% |
| Na–O | 2.855 | 1 | 0.0097 | 0.0164 | 0.0283 | 0.0410 | 0.0605 | 0.0801 | −16% |
| V–O | 1.716 | 1 | 0.0017 | 0.0017 | 0.0017 | 0.0018 | 0.0020 | 0.0023 | 88% |
| V–O | 1.722 | 1 | 0.0017 | 0.0018 | 0.0018 | 0.0019 | 0.0021 | 0.0025 | 93% |
| V–O | 1.722 | 1 | 0.0017 | 0.0017 | 0.0018 | 0.0019 | 0.0021 | 0.0024 | 93% |
| V–O | 1.726 | 1 | 0.0017 | 0.0017 | 0.0018 | 0.0019 | 0.0021 | 0.0025 | 90% |
| Sb–O | 1.993 | 1 | 0.0021 | 0.0022 | 0.0023 | 0.0026 | 0.0032 | 0.0039 | 76% |
| Sb–O | 1.999 | 1 | 0.0022 | 0.0022 | 0.0024 | 0.0027 | 0.0033 | 0.0041 | 76% |
| Sb–O | 2.024 | 1 | 0.0023 | 0.0023 | 0.0025 | 0.0029 | 0.0037 | 0.0046 | 72% |
| Sb–O | 2.043 | 1 | 0.0025 | 0.0025 | 0.0028 | 0.0032 | 0.0041 | 0.0052 | 70% |
| Sb–O | 2.046 | 1 | 0.0025 | 0.0025 | 0.0028 | 0.0032 | 0.0041 | 0.0052 | 71% |
| Sb–O | 2.065 | 1 | 0.0027 | 0.0027 | 0.0030 | 0.0036 | 0.0047 | 0.0059 | 69% |
| Ta–O | 1.856 | 1 | 0.0016 | 0.0016 | 0.0016 | 0.0017 | 0.0020 | 0.0023 | 86% |
| Ta–O | 1.962 | 1 | 0.0020 | 0.0021 | 0.0022 | 0.0026 | 0.0032 | 0.0039 | 79% |
| Ta–O | 1.965 | 1 | 0.0020 | 0.0021 | 0.0022 | 0.0025 | 0.0031 | 0.0038 | 79% |
| Ta–O | 1.967 | 1 | 0.0021 | 0.0021 | 0.0023 | 0.0026 | 0.0033 | 0.0040 | 80% |
| Ta–O | 1.997 | 1 | 0.0022 | 0.0023 | 0.0025 | 0.0029 | 0.0036 | 0.0045 | 78% |
| Na–Na | 2.754 | 1 | 0.0060 | 0.0066 | 0.0090 | 0.0122 | 0.0174 | 0.0227 | 45% |

Where a shell is narrow, a measurement sees its thermal σ² and the static variance of its lengths added together. By kind, and split at any gap of over 0.2 Å, these are:

| Pair | Contacts in the primitive cell | Mean length (Å) | Static variance (Å²) | Thermal σ² at 20 K (Å²) | At 300 K | Range of lengths (Å) | Range of σ² at 300 K |
| --- | --- | --- | --- | --- | --- | --- | --- |
| Na–O | 72 | 2.371 | 0.0177 | 0.0065 | 0.0146 | 2.213 to 2.855 | 0.0074 to 0.0931 |
| V–O | 4 | 1.722 | 0.0000 | 0.0017 | 0.0019 | 1.716 to 1.726 | 0.0018 to 0.0019 |
| Sb–O | 6 | 2.028 | 0.0007 | 0.0024 | 0.0030 | 1.993 to 2.065 | 0.0026 to 0.0036 |
| Ta–O | 5 | 1.949 | 0.0023 | 0.0020 | 0.0024 | 1.856 to 1.997 | 0.0017 to 0.0029 |
| Na–Na | 1 | 2.754 | 0.0000 | 0.0060 | 0.0122 | 2.754 to 2.754 | 0.0122 to 0.0122 |

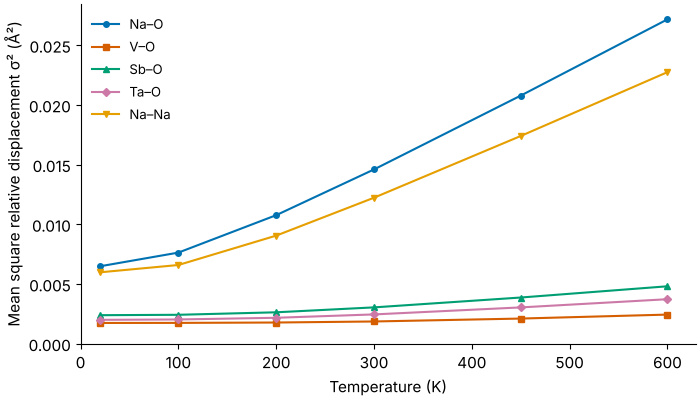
The mean σ² of each kind of near contact in F3. A stiff bond has a small value that rises slowly.

#### Pair distribution

Every pair within 13.5 Å adds a Gaussian of variance σ² at its distance. With ρᵢⱼ(r) the pairs of two elements per Å and per atom, each counted from both of its atoms, ρ the atoms per Å³ and w an element's weight, G(r) = Σ wᵢ·wⱼ·ρᵢⱼ(r)/(⟨w⟩²·r) − 4πr·ρ. Here ρ = 1/13.576. For X-rays w is taken as the atomic number, and for neutrons it is the natural element's scattering length in pymatgen's table. That length is negative for V, whose pairs with the other elements give negative peaks. At 300 K, in 1/Å²:

| r (Å) | X-rays | neutrons |
| --- | --- | --- |
| 1.20 | −1.11 | −1.11 |
| 1.30 | −1.20 | −1.20 |
| 1.40 | −1.30 | −1.30 |
| 1.50 | −1.39 | −1.39 |
| 1.60 | −1.45 | −1.48 |
| 1.70 | −0.32 | −1.69 |
| 1.80 | −0.96 | −1.44 |
| 1.90 | 0.44 | −0.54 |
| 2.00 | 3.50 | 1.34 |
| 2.10 | 0.04 | −0.08 |
| 2.20 | −0.08 | 1.60 |
| 2.30 | 0.74 | 3.30 |
| 2.40 | −0.13 | 1.73 |
| 2.50 | −1.28 | −0.35 |
| 2.60 | −1.83 | −1.22 |
| 2.70 | −1.80 | −0.58 |
| 2.80 | −1.36 | 0.94 |
| 2.90 | −0.84 | 0.99 |
| 3.00 | 0.32 | −0.12 |
| 3.10 | 2.74 | −0.16 |
| 3.20 | 4.34 | 0.15 |
| 3.30 | 1.99 | −0.26 |
| 3.40 | −0.37 | −0.23 |
| 3.50 | −0.67 | 0.45 |
| 3.60 | −0.67 | 0.65 |
| 3.70 | −0.77 | 0.42 |
| 3.80 | −1.05 | 0.20 |
| 3.90 | −1.52 | −0.13 |
| 4.00 | −1.74 | −0.62 |
| 4.10 | −1.48 | −1.08 |
| 4.20 | −0.88 | −1.45 |
| 4.30 | −0.43 | −1.55 |
| 4.40 | −0.94 | −1.60 |
| 4.50 | −1.61 | −1.41 |
| 4.60 | −1.75 | −0.94 |
| 4.70 | −1.49 | −0.34 |
| 4.80 | −1.19 | 0.22 |
| 4.90 | −1.23 | 0.15 |
| 5.00 | −0.95 | 0.04 |
| 5.10 | 0.47 | 0.92 |
| 5.20 | 1.63 | 1.70 |
| 5.30 | 1.67 | 1.71 |
| 5.40 | 1.84 | 1.95 |
| 5.50 | 3.29 | 2.64 |
| 5.60 | 6.39 | 3.32 |
| 5.70 | 6.06 | 2.84 |
| 5.80 | 2.41 | 0.91 |
| 5.90 | 0.10 | −1.06 |
| 6.00 | −2.13 | −2.40 |
| 6.10 | −3.30 | −3.01 |
| 6.20 | −3.00 | −2.96 |
| 6.30 | −1.73 | −2.39 |
| 6.40 | −1.24 | −1.90 |
| 6.50 | −1.52 | −1.68 |
| 6.60 | −0.82 | −1.29 |
| 6.70 | 0.15 | −0.57 |
| 6.80 | 0.45 | 0.31 |
| 6.90 | 0.32 | 1.10 |
| 7.00 | 0.59 | 1.74 |
| 7.10 | 0.82 | 1.76 |
| 7.20 | 0.67 | 1.34 |
| 7.30 | 1.00 | 1.13 |
| 7.40 | 1.70 | 1.10 |
| 7.50 | 1.02 | 0.81 |
| 7.60 | −0.01 | 0.57 |
| 7.70 | −0.38 | 0.39 |
| 7.80 | −1.11 | −0.18 |
| 7.90 | −2.22 | −1.00 |
| 8.00 | −2.85 | −1.46 |

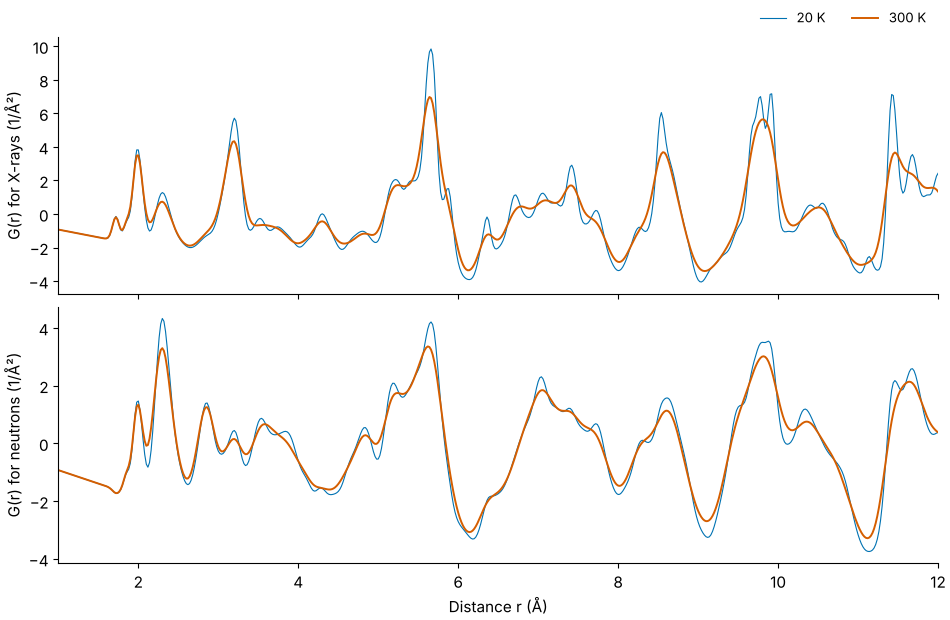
The reduced pair distribution function of F3 at 20 and 300 K, weighted for X-rays and for neutrons. The peaks' widths come from harmonic vibration alone, with no instrument's blur.

#### Kinetic energies and isotopes

An atom's kinetic energy K is half of its share of every mode's energy, and its mean force constant is its mass times its mean square angular frequency. K exceeds the classical 3kT/2 by an amount that, when hot, goes as the force constant over the mass, so among one element's sites the stiffest draws the heavy isotopes most. Modes too soft to count elsewhere are given their classical energy here. For a nominal isotope one unit heavier than the element's mean mass m, whether or not it has one, ln β = (K/kT − 3/2)/(m + 1), to first order in the mass. For the first site below at 300 K that is (52.352/25.852 − 1.5)/(16.00 + 1) = 30.89×10⁻³. Between two phases at equilibrium the difference of their 1000 ln β is the vibrational part of the fractionation, per thousand. In the heaviest elements the nucleus's size matters more.

| Element | Atoms | Nearest neighbour (Å) | K at 20 K (meV) | K at 300 K | K at 600 K | Force constant (N/m) | 1000 ln β at 300 K | At 600 K |
| --- | --- | --- | --- | --- | --- | --- | --- | --- |
| O | 1 | 1.993 | 39.367 | 52.352 | 84.812 | 189 | 30.89 | 8.26 |
| O | 1 | 1.716 | 34.762 | 52.738 | 85.476 | 212 | 31.77 | 9.01 |
| O | 1 | 1.999 | 39.973 | 52.585 | 84.929 | 192 | 31.42 | 8.39 |
| O | 1 | 1.726 | 38.260 | 53.598 | 85.857 | 221 | 33.72 | 9.44 |
| O | 1 | 1.722 | 36.912 | 52.988 | 85.523 | 212 | 32.33 | 9.06 |
| O | 1 | 1.856 | 41.965 | 55.009 | 86.545 | 238 | 36.94 | 10.23 |
| O | 1 | 2.043 | 37.783 | 51.067 | 84.059 | 168 | 27.96 | 7.40 |
| O | 1 | 2.046 | 37.945 | 51.243 | 84.165 | 171 | 28.36 | 7.52 |
| O | 1 | 2.065 | 36.792 | 50.464 | 83.723 | 160 | 26.59 | 7.02 |
| O | 1 | 2.024 | 38.232 | 51.531 | 84.338 | 176 | 29.02 | 7.72 |
| O | 1 | 1.722 | 38.337 | 53.608 | 85.862 | 221 | 33.75 | 9.45 |
| O | 1 | 1.967 | 38.286 | 51.971 | 84.639 | 185 | 30.02 | 8.06 |
| O | 1 | 1.965 | 36.860 | 51.367 | 84.333 | 177 | 28.65 | 7.71 |
| O | 1 | 1.962 | 37.380 | 51.928 | 84.652 | 185 | 29.92 | 8.07 |
| O | 1 | 1.997 | 36.389 | 50.885 | 84.032 | 168 | 27.55 | 7.37 |
| Na | 1 | 2.213 | 21.267 | 43.000 | 79.718 | 79 | 6.81 | 1.74 |
| Na | 1 | 2.277 | 21.627 | 43.009 | 79.719 | 79 | 6.82 | 1.74 |
| Na | 1 | 2.247 | 21.160 | 42.987 | 79.712 | 79 | 6.79 | 1.74 |
| Na | 1 | 2.313 | 15.800 | 41.138 | 78.754 | 44 | 3.80 | 0.97 |
| Na | 1 | 2.271 | 23.165 | 43.659 | 80.060 | 92 | 7.87 | 2.02 |
| Na | 1 | 2.328 | 17.918 | 41.700 | 79.042 | 54 | 4.71 | 1.20 |
| Na | 1 | 2.256 | 20.295 | 42.587 | 79.502 | 71 | 6.14 | 1.57 |
| Na | 1 | 2.240 | 20.356 | 42.672 | 79.549 | 73 | 6.28 | 1.61 |
| Na | 1 | 2.292 | 20.431 | 42.702 | 79.564 | 74 | 6.33 | 1.62 |
| Na | 1 | 2.258 | 19.522 | 42.398 | 79.407 | 68 | 5.84 | 1.49 |
| Na | 1 | 2.226 | 18.788 | 42.172 | 79.291 | 64 | 5.47 | 1.40 |
| Na | 1 | 2.248 | 21.371 | 42.980 | 79.707 | 79 | 6.78 | 1.73 |
| Na | 1 | 2.270 | 20.847 | 42.767 | 79.596 | 75 | 6.43 | 1.64 |
| Na | 1 | 2.276 | 19.250 | 42.161 | 79.280 | 63 | 5.45 | 1.39 |
| Na | 1 | 2.246 | 21.515 | 43.072 | 79.757 | 81 | 6.92 | 1.77 |
| V | 1 | 1.716 | 38.375 | 55.340 | 87.019 | 807 | 12.33 | 3.52 |
| Sb | 1 | 1.993 | 21.527 | 44.033 | 80.312 | 541 | 1.66 | 0.43 |
| Ta | 1 | 1.856 | 16.948 | 42.864 | 79.738 | 642 | 0.87 | 0.23 |

### Limits

As a test, six supercells were drawn from the harmonic phonons' own distribution of displacements, with zero-point motion. This is the rms force that the harmonic constants miss in them, as a share of the whole, at the first of 100, 300 and 600 K where it passes 40%. A large share need not shift an element's mean frequency much.

| T (K) | All atoms of F3 | O | Na | V | Sb | Ta |
| --- | --- | --- | --- | --- | --- | --- |
| 600 | 41% | 43% | 49% | 27% | 28% | 25% |

The motion is harmonic, so the peaks are symmetric. These values have no error bar of their own. In F3 41% of the rms force at 600 K isn't harmonic, so its values at that temperature and above are rough. No separate long-range electric term is added to the phonons, so the splitting of longitudinal from transverse optical modes is missing at Γ and rough near it. The Na–O shell has no clear end, as the next distance after 2.855 Å is 3.018 Å. The list of Na–Na contacts stops at a gap after 2.754 Å. The next, at 2.872 Å, is still a close one, so the count doesn't give the coordination number.

## Optical properties of Na15TaVSbO15 in polymorph F3

Values are for ordering F3-1 (P1) alone. It stands for 100% of this polymorph's weight at 300 K, which includes any orderings that have no DFT of their own.

#### Set-up

The cell has 33 atoms, and these vectors in Å, which fix the axes x, y and z and all fractional coordinates: a₁ = (5.6709, 0.0067, 0.0039); a₂ = (2.6246, 9.2489, -0.0051); a₃ = (2.5764, 4.0872, 8.4178). The ground state is that of r²SCAN+rVV10 in VASP, at 600 eV on a 4×3×3 mesh, with 236 valence electrons.

```
       N       E                     dE             d eps       ncg     rms          rms(c)
DAV:   1    -0.296012089947E+03   -0.29601E+03   -0.70626E+00  8736   0.278E+01    0.407E+01
DAV:   2    -0.295735297384E+03    0.27679E+00   -0.36119E+00 10239   0.248E+01    0.262E+01
DAV:   3    -0.296788296396E+03   -0.10530E+01   -0.50539E+00  9846   0.319E+01    0.174E+01
DAV:   4    -0.294905930492E+03    0.18824E+01   -0.14139E+00  9930   0.117E+01    0.288E+00
DAV:   5    -0.294825290249E+03    0.80640E-01   -0.26246E-01 10272   0.314E+00    0.120E+00
DAV:   6    -0.294810521767E+03    0.14768E-01   -0.33043E-02 10824   0.137E+00    0.423E-01
DAV:   7    -0.294808927594E+03    0.15942E-02   -0.51402E-03 10101   0.618E-01    0.170E-01
DAV:   8    -0.294809018402E+03   -0.90808E-04   -0.10398E-03 10080   0.262E-01    0.120E-01
DAV:   9    -0.294808930913E+03    0.87488E-04   -0.15881E-04  7128   0.161E-01    0.391E-02
DAV:  10    -0.294808926341E+03    0.45726E-05   -0.21159E-05  5457   0.492E-02
   1 F= -.29480893E+03 E0= -.29480893E+03  d E =-.232851E-13
```

Its density was then held while many empty bands were found on other meshes. ε₂ is the sum of the squared dipoles of all the vertical transitions at each energy, integrated by tetrahedra, and ε₁ follows from it by the Kramers–Kronig relation. This treats electrons and holes as independent, so it has no excitons, no local fields and no transitions that need a phonon. These are the optical run's main settings.

```
ENCUT = 600
NBANDS = 253
ISMEAR = -5
SIGMA = 0.03
METAGGA = R2SCAN
LUSE_VDW = True
BPARAM = 11.95
CPARAM = 0.0093
ICHARG = 11
LOPTICS = True
OMEGAMAX = 120
NEDOS = 12001
CSHIFT = 1e-06
```

#### Convergence

On the 4×3×2 mesh VASP's real part begins with the static tensor:

```
  frequency dependent      REAL DIELECTRIC FUNCTION (independent particle, no local field effects) density-density
     E(ev)        X           Y           Z          XY          YZ          ZX
    0.000000    2.988296    3.058278    3.050208    0.021905    0.015135    0.030435
```

On the 5×4×3 mesh VASP's real part begins with the static tensor:

```
  frequency dependent      REAL DIELECTRIC FUNCTION (independent particle, no local field effects) density-density
     E(ev)        X           Y           Z          XY          YZ          ZX
    0.000000    3.004221    3.074792    3.066409    0.022104    0.014352    0.030995
```

| Mesh | Distinct points | Bands | Complete to (eV) | Least direct gap (eV) | ε₁(0) along x | Along y | Along z | Mean |
| --- | --- | --- | --- | --- | --- | --- | --- | --- |
| 4×3×2 | 14 | 255 | 25.36 | 2.347 | 2.988 | 3.058 | 3.050 | 3.032 |
| 5×4×3 | 31 | 270 | 26.92 | 2.347 | 3.004 | 3.075 | 3.066 | 3.048 |

A run is complete up to its top band's lowest level, measured from the valence top. VASP rounds the number of bands up to suit its processors, so two meshes can have unlike numbers. The finer mesh is the one used from here on. As a check, the static limit was also summed directly from the dipoles at the mesh's points, as ε = 1 + (8π e²/V) Σ w r²/ΔE, where r² is the squared dipole as a mean over x, y and z, with e² = 14.400 eV Å, V = 441.43 Å³ and w each point's weight with its spins. That gives 3.048, against 3.048 from VASP. Up to 23 eV, where both runs are complete, this sum is 2.949 on the coarser mesh and 2.948 on the finer. The table shows how this sum and the oscillator strengths build up with the transitions' energy.

| Up to (eV) | ε₁(0) so far | Electrons' worth of strength |
| --- | --- | --- |
| 3 | 1.017 | 0.04 |
| 4 | 1.131 | 0.50 |
| 5 | 1.346 | 1.97 |
| 6 | 1.537 | 3.87 |
| 7 | 1.785 | 7.17 |
| 8 | 2.032 | 11.59 |
| 9 | 2.244 | 16.51 |
| 10 | 2.358 | 19.80 |
| 12 | 2.551 | 27.26 |
| 14 | 2.682 | 34.27 |
| 16 | 2.771 | 40.66 |
| 18 | 2.837 | 46.75 |
| 20 | 2.893 | 53.23 |
| 22 | 2.933 | 58.75 |
| 24 | 2.959 | 63.27 |
| 26 | 2.978 | 67.03 |
| 28 | 2.994 | 70.65 |
| 30 | 3.002 | 72.86 |
| all | 3.048 | 97.74 |

A complete set of bands would give about the cell's 236 electrons, so 138 are missing, all in transitions above 26.92 eV. One electron's strength at the energy ΔE adds (4π e² ħ²/mV)/ΔE² = 3.12 eV²/ΔE² to the static permittivity. So the permittivity here is too low, by at most 138 × 3.12/26.92² = 0.60, and by less as far as those transitions lie higher.

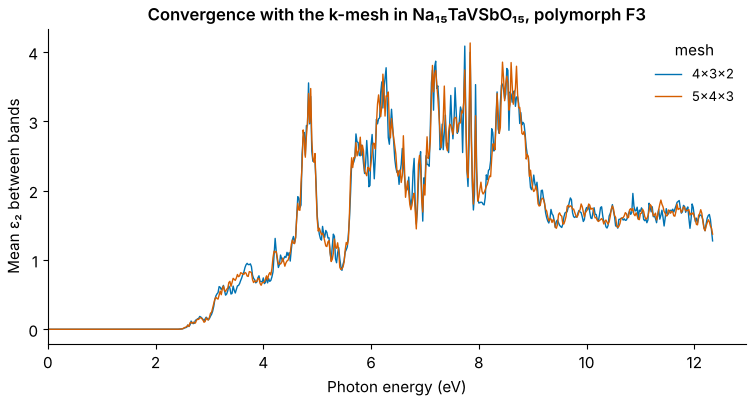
The mean ε₂ of transitions between bands on each k-mesh, as calculated, with no shift and no further smoothing.

#### The gap

The band edges were sought on the finer mesh and in a further run at the held density, at Γ and at the band edges' own points. These are VASP's levels in eV round the gap, where the edges and the least direct gap lie.

```
 k-point     2 :       0.5000    0.3333    0.3333
  band No.  band energies     occupation
    117       1.7747      2.00000
    118       1.8330      2.00000
    119       4.4289      0.00000
    120       4.5021      0.00000
 k-point     1 :       0.0000    0.0000    0.0000
  band No.  band energies     occupation
    117       1.7401      2.00000
    118       1.7834      2.00000
    119       4.1302      0.00000
    120       4.3955      0.00000
```

So r²SCAN+rVV10 has the valence top at (0.5, 0.333, 0.333) and the conduction bottom at Γ, and its gap is 4.1302 − 1.8330 = 2.297 eV. The least direct gap is 2.347 eV, at Γ.

A semilocal functional tends to make gaps too narrow, so the levels were calculated again in the hybrid HSE06. A gap needs fewer k-points than a spectrum does. It was run at 500 eV on a 3×2×2 mesh, with the band edges' own points added at no weight where the mesh lacks them. r²SCAN was run first with the same settings and no rVV10, to give the starting orbitals and a gap to compare with.

```
 k-point     9 :       0.5000    0.3333    0.3333
  band No.  band energies     occupation
    117       1.8079      2.00000
    118       1.8656      2.00000
    119       4.4488      0.00000
    120       4.5239      0.00000
 k-point     1 :       0.0000    0.0000    0.0000
  band No.  band energies     occupation
    117       1.7731      2.00000
    118       1.8165      2.00000
    119       4.2411      0.00000
    120       4.4364      0.00000
```

Its gap is 4.2411 − 1.8656 = 2.376 eV, and its least direct gap among these few points 2.425 eV. The hybrid then took these settings and cycles.

```
ENCUT = 500
NBANDS = 132
GGA = PE
LHFCALC = True
HFSCREEN = 0.20787
PRECFOCK = Fast
```

```
       N       E                     dE             d eps       ncg     rms          rms(c)
DAV:   1    -0.221258271190E+03   -0.22126E+03   -0.31003E+00  3636   0.137E+01    0.101E+02
DAV:   2    -0.221242826591E+03    0.15445E-01   -0.39816E-01  4602   0.555E+00    0.101E+02
DAV:   3    -0.221250708545E+03   -0.78820E-02   -0.65004E-02  3696   0.180E+00    0.934E+01
DAV:   4    -0.221247851642E+03    0.28569E-02   -0.16865E-02  3078   0.862E-01    0.821E+01
DAV:   5    -0.221248271259E+03   -0.41962E-03   -0.57902E-03  2742   0.650E-01    0.671E+01
DAV:   6    -0.221248760024E+03   -0.48876E-03   -0.27350E-03  2058   0.446E-01    0.540E+01
DAV:   7    -0.221248999037E+03   -0.23901E-03   -0.63770E-04  1494   0.453E-01
   1 F= -.22124900E+03 E0= -.22124900E+03  d E =-.100888E-37
```

These are its levels at every point that was run.

```
 k-point     1 :       0.0000    0.0000    0.0000
  band No.  band energies     occupation
    117       0.9951      2.00000
    118       1.0381      2.00000
    119       4.5332      0.00000
    120       4.9369      0.00000
 k-point     2 :       0.3333    0.0000    0.0000
  band No.  band energies     occupation
    117       1.0035      2.00000
    118       1.0432      2.00000
    119       4.9759      0.00000
    120       5.0465      0.00000
 k-point     3 :       0.0000    0.5000    0.0000
  band No.  band energies     occupation
    117       0.9825      2.00000
    118       1.0378      2.00000
    119       4.8692      0.00000
    120       4.9721      0.00000
 k-point     4 :       0.3333    0.5000    0.0000
  band No.  band energies     occupation
    117       1.0128      2.00000
    118       1.0438      2.00000
    119       4.9864      0.00000
    120       5.0354      0.00000
 k-point     5 :       0.0000    0.0000    0.5000
  band No.  band energies     occupation
    117       0.9901      2.00000
    118       1.0300      2.00000
    119       4.8443      0.00000
    120       4.9987      0.00000
 k-point     6 :       0.3333    0.0000    0.5000
  band No.  band energies     occupation
    117       1.0037      2.00000
    118       1.0490      2.00000
    119       4.9778      0.00000
    120       5.0386      0.00000
 k-point     7 :       0.0000    0.5000    0.5000
  band No.  band energies     occupation
    117       0.9941      2.00000
    118       1.0350      2.00000
    119       4.8352      0.00000
    120       4.9479      0.00000
 k-point     8 :       0.3333    0.5000    0.5000
  band No.  band energies     occupation
    117       1.0164      2.00000
    118       1.0551      2.00000
    119       4.9762      0.00000
    120       5.0310      0.00000
 k-point     9 :       0.5000    0.3333    0.3333
  band No.  band energies     occupation
    117       1.0215      2.00000
    118       1.0857      2.00000
    119       4.9912      0.00000
    120       5.0672      0.00000
```

The valence top lies at (0.5, 0.333, 0.333) and the conduction bottom at Γ, so the gap is 4.5332 − 1.0857 = 3.447 eV. Among these points the least direct gap is 3.495 eV, at Γ. At the same settings the hybrid thus changes the gap by +1.072 eV. Those settings, with no rVV10, a lower cutoff and fewer points, take the gap from r²SCAN+rVV10's 2.297 to 2.376 eV, which no error bar here covers. Against the gap of the spectrum's own bands, HSE06's lies 3.4475 − 2.2972 = 1.1503 eV higher. Moving all their empty levels up by that puts their least direct gap at 2.347 + 1.150 = 3.50 eV.

For an error bar both were run again on a 2×2×2 mesh. First r²SCAN, then HSE06:

```
 k-point     8 :       0.5000    0.5000    0.5000
  band No.  band energies     occupation
    117       1.8165      2.00000
    118       1.8728      2.00000
    119       4.4488      0.00000
    120       4.5189      0.00000
 k-point     1 :       0.0000    0.0000    0.0000
  band No.  band energies     occupation
    117       1.7763      2.00000
    118       1.8200      2.00000
    119       4.2408      0.00000
    120       4.4358      0.00000
```

```
 k-point     8 :       0.5000    0.5000    0.5000
  band No.  band energies     occupation
    117       1.0302      2.00000
    118       1.0925      2.00000
    119       4.9914      0.00000
    120       5.0606      0.00000
 k-point     1 :       0.0000    0.0000    0.0000
  band No.  band energies     occupation
    117       0.9973      2.00000
    118       1.0401      2.00000
    119       4.5351      0.00000
    120       4.9368      0.00000
```

Here the gaps are 4.2408 − 1.8728 = 2.368 eV and 4.5351 − 1.0925 = 3.443 eV, so the hybrid's change is +1.075 eV. HSE06's gaps on the two meshes differ by |3.4475 − 3.4426| = 0.0049 eV.

Spin–orbit coupling was left out, since no p, d or f shell of arsenic or a heavier element makes up 5% of either band edge.

#### Which transitions are allowed

A transition's oscillator strength along an axis is f = ΔE |r|² / (ħ²/2m), with r the dipole between its two states, read from VASP's file WAVEDER. It is added up over degenerate levels, for one spin. ħ²/2m is 3.810 eV Å². Here and below, physical constants are CODATA's. V1 is the highest filled band and C1 the lowest empty one. Here a transition counts as allowed if f reaches 0.05 along some axis, as forbidden if it stays under 0.001, and as weak in between. These are the lowest at the points of the further run, among those from at most the 11 highest filled bands to at most the 7 lowest empty ones, with r²SCAN+rVV10's own energies.

At Γ:

| ΔE (eV) | From | To | r² along x, y, z (Å²) | f along x | f along y | f along z | Kind |
| --- | --- | --- | --- | --- | --- | --- | --- |
| 2.347 | V1 (O p 98%) | C1 (V d 31%, Na s 26%, O s 17% and O p 14%) | 0.0008, 0.0028, 0.0009 | 0.0005 | 0.0018 | 0.0005 | weak |
| 2.390 | V2 (O p 98%) | C1 (V d 31%, Na s 26%, O s 17% and O p 14%) | 0.0004, 0.0018, 0.0049 | 0.0003 | 0.0011 | 0.0031 | weak |
| 2.468 | V3 (O p 98%) | C1 (V d 31%, Na s 26%, O s 17% and O p 14%) | 0.0006, 0.0010, 0.0009 | 0.0004 | 0.0007 | 0.0006 | forbidden |
| 2.612 | V1 (O p 98%) | C2 (V d 75% and O p 18%) | 0.0017, 0.0023, 0.0002 | 0.0011 | 0.0016 | 0.0001 | weak |
| 2.647 | V4 (O p 95%) | C1 (V d 31%, Na s 26%, O s 17% and O p 14%) | 0.4219, 0.0405, 0.0235 | 0.2932 | 0.0281 | 0.0163 | allowed |
| 2.655 | V2 (O p 98%) | C2 (V d 75% and O p 18%) | 0.0009, 0.0016, 0.0000 | 0.0007 | 0.0011 | 0.0000 | weak |
| 2.656 | V1 (O p 98%) | C3 (V d 76% and O p 20%) | 0.0033, 0.0004, 0.0001 | 0.0023 | 0.0003 | 0.0001 | weak |
| 2.675 | V5 (O p 98%) | C1 (V d 31%, Na s 26%, O s 17% and O p 14%) | 0.0097, 0.0032, 0.0048 | 0.0068 | 0.0022 | 0.0033 | weak |
| 2.700 | V2 (O p 98%) | C3 (V d 76% and O p 20%) | 0.0013, 0.0023, 0.0017 | 0.0009 | 0.0016 | 0.0012 | weak |
| 2.733 | V3 (O p 98%) | C2 (V d 75% and O p 18%) | 0.0001, 0.0000, 0.0015 | 0.0001 | 0.0000 | 0.0011 | weak |
| 2.778 | V3 (O p 98%) | C3 (V d 76% and O p 20%) | 0.0001, 0.0022, 0.0016 | 0.0001 | 0.0016 | 0.0012 | weak |
| 2.883 | V6 (O p 94%) | C1 (V d 31%, Na s 26%, O s 17% and O p 14%) | 0.0001, 0.0739, 0.3039 | 0.0001 | 0.0559 | 0.2300 | allowed |

At (0.5, 0.333, 0.333):

| ΔE (eV) | From | To | r² along x, y, z (Å²) | f along x | f along y | f along z | Kind |
| --- | --- | --- | --- | --- | --- | --- | --- |
| 2.596 | V1 (O p 99%) | C1 (V d 77% and O p 21%) | 0.0006, 0.0007, 0.0006 | 0.0004 | 0.0005 | 0.0004 | forbidden |
| 2.654 | V2 (O p 98%) | C1 (V d 77% and O p 21%) | 0.0005, 0.0008, 0.0009 | 0.0003 | 0.0006 | 0.0006 | forbidden |
| 2.669 | V1 (O p 99%) | C2 (V d 77% and O p 21%) | 0.0002, 0.0002, 0.0001 | 0.0001 | 0.0001 | 0.0001 | forbidden |
| 2.699 | V3 (O p 98%) | C1 (V d 77% and O p 21%) | 0.0022, 0.0009, 0.0022 | 0.0015 | 0.0006 | 0.0016 | weak |
| 2.727 | V2 (O p 98%) | C2 (V d 77% and O p 21%) | 0.0011, 0.0001, 0.0005 | 0.0008 | 0.0000 | 0.0003 | forbidden |
| 2.773 | V3 (O p 98%) | C2 (V d 77% and O p 21%) | 0.0010, 0.0017, 0.0014 | 0.0008 | 0.0013 | 0.0010 | weak |
| 2.968 | V4 (O p 98%) | C1 (V d 77% and O p 21%) | 0.0008, 0.0003, 0.0001 | 0.0006 | 0.0002 | 0.0001 | forbidden |
| 3.041 | V4 (O p 98%) | C2 (V d 77% and O p 21%) | 0.0001, 0.0029, 0.0041 | 0.0001 | 0.0023 | 0.0033 | weak |
| 3.099 | V5 (O p 96%) | C1 (V d 77% and O p 21%) | 0.0001, 0.0000, 0.0001 | 0.0001 | 0.0000 | 0.0001 | forbidden |
| 3.173 | V5 (O p 96%) | C2 (V d 77% and O p 21%) | 0.0003, 0.0001, 0.0004 | 0.0002 | 0.0001 | 0.0003 | forbidden |
| 3.207 | V6 (O p 94%) | C1 (V d 77% and O p 21%) | 0.0010, 0.0022, 0.0006 | 0.0008 | 0.0019 | 0.0005 | weak |
| 3.228 | V7 (O p 95%) | C1 (V d 77% and O p 21%) | 0.0008, 0.0004, 0.0024 | 0.0007 | 0.0003 | 0.0020 | weak |

The lowest transition, at Γ, goes from O p 98% to V d 31%, Na s 26%, O s 17% and O p 14%. It is weak, with f = 0.002 along y. The lowest allowed one at the points listed lies 0.300 eV higher, at Γ.

#### The spectrum

These are rows of VASP's imaginary part, every 0.1 eV and then every 0.5, on the 5×4×3 mesh, from just under the gap, before any shift.

```
  frequency dependent IMAGINARY DIELECTRIC FUNCTION (independent particle, no local field effects) density-density
     E(ev)      X         Y         Z        XY        YZ        ZX
    2.100000    0.000000    0.000000    0.000000    0.000000    0.000000    0.000000
    2.200000    0.000000    0.000000    0.000000    0.000000    0.000000    0.000000
    2.300000    0.000000    0.000000    0.000000    0.000000    0.000000    0.000000
    2.400000    0.000294    0.000771    0.000346   -0.000071    0.000429    0.000022
    2.500000    0.003852    0.008614    0.006989   -0.000897    0.003679    0.000258
    2.600000    0.046954    0.063341    0.082700   -0.011326    0.043451   -0.022788
    2.700000    0.107954    0.119537    0.093827    0.036867   -0.005013    0.036169
    2.800000    0.292226    0.061946    0.042304    0.080306    0.029411    0.063945
    2.900000    0.154762    0.073909    0.082333    0.026077    0.009987    0.036474
    3.000000    0.170373    0.132350    0.204990    0.024614    0.003507    0.024832
    3.100000    0.438008    0.391526    0.473866    0.016331    0.041946    0.015958
    3.200000    0.493300    0.644550    0.566505    0.041886    0.008273    0.088652
    3.300000    0.445736    0.585317    0.604345    0.036147    0.017867    0.060637
    3.400000    0.411611    0.746488    0.673817    0.057485   -0.002875    0.034399
    3.500000    0.408533    1.084031    0.706784   -0.006347    0.015609    0.048424
    3.600000    0.476821    1.148029    0.791911   -0.002292    0.063985    0.030373
    3.700000    0.423532    1.063811    0.810363    0.017363    0.018137    0.057691
    3.800000    0.501182    0.918552    0.705330    0.029858    0.017551    0.031337
    3.900000    0.512323    0.959827    0.747914   -0.040456    0.064849    0.005483
    4.000000    0.478445    0.834159    0.724057   -0.061806    0.016961    0.057900
    4.100000    0.490776    0.892020    1.009062   -0.034891    0.120932    0.070102
    4.200000    0.974952    1.131612    1.260066   -0.094645    0.112324    0.042439
    4.300000    0.780185    1.138671    0.976857    0.034297    0.163161    0.003241
    4.400000    0.813683    1.070777    0.779046    0.058395    0.165527    0.073974
    4.500000    0.874911    1.258264    1.023373   -0.053359    0.037064    0.122050
    4.600000    1.363927    1.459872    1.093888   -0.114839   -0.011298    0.135103
    4.700000    1.922113    2.400672    1.996424   -0.472905    0.000309    0.371230
    4.800000    2.737985    2.639176    3.259333   -0.055529    0.004302    0.037543
    4.900000    3.037315    2.735064    2.506783    1.023799   -0.000119   -0.115853
    5.000000    1.920499    1.387221    1.335144    0.189409   -0.006312    0.096206
    5.100000    1.116887    1.789885    1.423782    0.062421    0.250534    0.210852
    5.200000    0.935261    1.394293    1.503773   -0.103258    0.047462   -0.075827
    5.300000    0.996841    1.036094    1.153729    0.000558    0.066149    0.035669
    5.400000    1.156520    1.179955    1.076962    0.115706    0.016597    0.043078
    5.500000    1.071766    0.787018    0.904857    0.114528   -0.064535    0.041381
    5.600000    1.901454    1.571203    1.539869    0.411614    0.216017    0.055557
    5.700000    2.305642    2.088153    2.850053    0.089051    0.318480    0.117698
    5.800000    2.260997    2.830131    3.449125    0.601079    0.242307    0.003379
    5.900000    2.169522    2.549351    2.152828    0.533643   -0.097681    0.106512
    6.000000    2.057040    2.575873    2.685019    0.263443   -0.021422    0.027108
    6.100000    2.365666    2.786515    3.749890   -0.192098   -0.318553    0.376190
    6.200000    3.243864    2.409427    3.787456   -0.037531    0.374702    0.202801
    6.300000    3.380009    2.611569    3.945492    0.524096   -0.235728    0.683606
    6.400000    2.636795    2.433768    3.343285    0.357791   -0.635853    0.687740
    6.500000    1.931769    2.367009    2.354022    0.278343   -0.210852    0.189276
    6.600000    2.591664    3.297471    3.061294    0.492346   -0.730623   -0.464171
    6.700000    1.723002    2.246194    1.854120    0.056304   -0.141547   -0.168726
    6.800000    2.602934    1.810739    1.550390   -0.253768    0.151596   -0.588126
    6.900000    3.696350    2.192845    1.708516   -0.537927    0.498444   -0.553707
    7.000000    1.931907    1.701465    1.958828   -0.117250    0.010000   -0.260983
    7.100000    2.947724    2.231266    2.897102   -0.106333   -0.030339   -0.637541
    7.200000    4.099229    3.517108    3.273967   -0.498976   -0.611777    0.077600
    7.300000    3.293246    2.209746    2.194396    0.074012   -0.002859    0.098925
    7.400000    2.857330    2.389605    2.623850   -0.054580   -0.064567    0.245268
    7.500000    3.377697    2.634226    2.638091    0.134098   -0.141555    0.587010
    7.600000    3.204657    2.690977    2.261537    0.545020   -0.259446    0.054538
    7.700000    2.902275    3.383359    3.311682    0.208249    0.142528    0.526967
    7.800000    1.931536    2.423764    2.239958    0.099411    0.257377   -0.063657
    7.900000    1.769094    2.009480    1.576166    0.063075   -0.077904   -0.005881
    8.000000    1.947829    1.685811    2.054166   -0.255141    0.057419   -0.247603
    8.100000    2.109562    2.051677    1.738792   -0.137259   -0.097958    0.062283
    8.200000    2.080604    2.512015    2.120832   -0.326901   -0.164354    0.081760
    8.300000    2.489497    2.737820    2.397244   -0.595353    0.064231    0.381053
    8.400000    2.777407    3.145718    2.721650    0.046345    0.236147    0.127870
    8.500000    3.764218    3.541152    3.532612   -0.262395    0.269547    0.068847
    8.600000    4.788162    3.576666    3.724032   -0.004014    0.000825    0.201764
    8.700000    3.935281    3.808830    3.937091   -0.462547   -0.414133   -0.355230
    8.800000    2.664163    2.770728    2.937977   -0.239707   -0.238597   -0.278291
    8.900000    2.607387    2.690632    2.288085   -0.030565    0.039300   -0.335359
    9.000000    1.917689    2.167734    2.020264   -0.175630    0.085881   -0.353201
    9.100000    1.798890    1.762257    1.868911   -0.220007    0.067891   -0.183362
    9.200000    1.806227    1.856227    1.904590   -0.096435    0.093802   -0.249379
    9.300000    1.386324    1.689104    1.604553    0.062916   -0.086619   -0.153453
    9.400000    1.512621    1.615219    1.589028   -0.055502   -0.013105   -0.081927
    9.500000    1.580562    1.767688    1.674667    0.018930   -0.137390   -0.236253
    9.600000    1.458827    1.623618    1.623605   -0.064240    0.054978   -0.083517
    9.700000    1.656346    1.923740    1.729008   -0.030285    0.112682   -0.143783
    9.800000    1.388867    1.835447    1.688017   -0.008292   -0.036355   -0.174088
    9.900000    1.646896    1.927953    1.824168   -0.114058    0.125617   -0.192360
   10.000000    1.563809    1.909957    1.644425   -0.069727    0.060739   -0.127946
   10.100000    1.747958    1.871306    1.682010   -0.166914    0.090299   -0.150619
   10.200000    1.398628    1.633529    1.650709   -0.187211    0.109453   -0.198599
   10.300000    1.479214    1.522625    1.737449   -0.050875   -0.075827   -0.083284
   10.400000    1.406800    1.511378    1.618467   -0.041893   -0.016262   -0.155905
   10.500000    1.757831    1.651807    1.750425    0.023145    0.046221    0.005221
   10.600000    1.430586    1.414180    1.598386    0.042939    0.032164    0.007203
   10.700000    1.587553    1.552398    1.777258   -0.038887   -0.032085    0.019309
   10.800000    1.769254    1.656517    1.806182    0.003818    0.021401    0.033289
   10.900000    1.647835    1.452839    1.765786   -0.014588    0.017401   -0.013248
   11.000000    1.836766    1.536554    1.737881    0.023178   -0.009845    0.091732
   11.100000    1.558261    1.522464    1.663784    0.046145    0.021865    0.046046
   11.200000    1.726534    1.662625    1.918268   -0.037912   -0.060969    0.141632
   11.300000    1.519731    1.543279    1.610474   -0.041569   -0.067489    0.036085
   11.400000    1.811743    1.739929    1.871518   -0.017067   -0.117959    0.101286
   11.500000    1.655802    1.610230    1.665409    0.001951   -0.133869    0.131192
   11.600000    1.926500    1.578394    1.625612    0.120261   -0.025839    0.229139
   11.700000    1.931580    1.625458    1.609775    0.117828    0.048043    0.167550
   11.800000    1.917738    1.727898    1.682425    0.084318   -0.056313    0.179763
   11.900000    1.745187    1.750777    1.725339    0.092766   -0.038029    0.108448
   12.000000    1.713505    1.586613    1.519669    0.105984   -0.010732    0.169790
   12.100000    1.747327    1.634749    1.546693    0.150407    0.068437    0.043456
   12.200000    1.454987    1.448085    1.328353    0.064503    0.115628    0.056338
   12.300000    1.540978    1.482185    1.428783    0.080087    0.099998    0.067196
   12.500000    1.368061    1.326160    1.339002    0.001390   -0.027773   -0.017327
   13.000000    1.381762    1.294712    1.233048   -0.110487   -0.026529   -0.060558
   13.500000    1.367659    1.205213    1.189948   -0.102806   -0.074776   -0.113486
   14.000000    1.117224    1.086499    1.038114   -0.073515   -0.060974   -0.071898
   14.500000    1.105792    1.141312    1.192393    0.015984   -0.017739   -0.014253
   15.000000    0.955228    0.994357    0.974603    0.006940    0.007096   -0.035358
   15.500000    1.070383    0.933208    0.964866    0.036465    0.010846    0.018529
   16.000000    0.965105    0.899300    0.809007    0.094824   -0.012984    0.050798
   16.500000    0.815993    0.805476    0.819953   -0.010870   -0.018086    0.066294
   17.000000    0.792137    0.788976    0.800765    0.051527    0.006128    0.019471
   17.500000    0.863915    0.940396    0.914431   -0.021715   -0.036611    0.025486
   18.000000    0.982763    0.874659    1.030852    0.060457   -0.078625   -0.007038
   18.500000    0.891622    0.840937    0.945502   -0.004928   -0.050121    0.011697
   19.000000    0.850392    0.786425    0.827714    0.007511   -0.008999   -0.036102
   19.500000    0.756632    0.801215    0.801143   -0.014661    0.018358    0.003292
   20.000000    0.651082    0.701778    0.723887   -0.006100    0.029934    0.015423
   20.500000    0.574365    0.646150    0.669710   -0.003925    0.013536    0.019735
   21.000000    0.573293    0.555594    0.580484    0.013480    0.018826    0.013790
   21.500000    0.594668    0.609878    0.528529    0.029041    0.001585   -0.035994
   22.000000    0.633869    0.588079    0.610144   -0.025525   -0.001534   -0.020231
   22.500000    0.494471    0.496267    0.503281   -0.010225   -0.007588    0.008255
   23.000000    0.460545    0.463945    0.491842   -0.007776   -0.003515    0.014254
   23.500000    0.421171    0.438204    0.415391    0.010349   -0.000859    0.008615
```

Every transition under 30 eV was moved up by the 1.150 eV that brings the gap to HSE06's, with its dipole kept, and ε₁ was found again. That takes the mean static permittivity from 3.05 to 2.78, with principal values from 2.74 to 2.82.

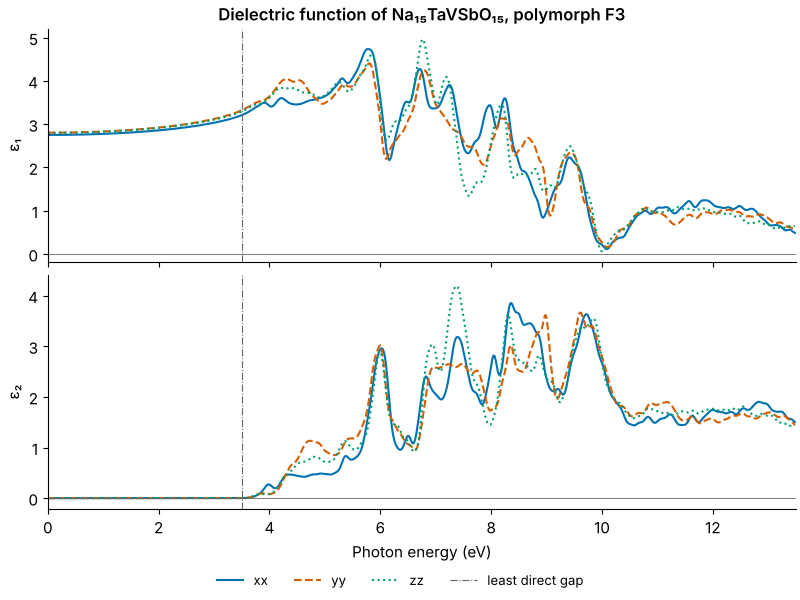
The real (top) and imaginary (bottom) diagonal parts of the dielectric tensor from independent transitions in r²SCAN+rVV10, moved up by 1.15 eV to HSE06's gap, smoothed by 0.05 eV.

The table gives the tensor that results, in the axes above, each value as a mean over 0.02 eV. The complex index is n + ik = √ε, the absorption coefficient is α = 4πk/λ, and the reflectance face on is |(√ε − 1)/(√ε + 1)|². In the table n, k and α are those of the mean of the tensor's diagonal, and R is the mean over its three principal polarisations.

| Energy (eV) | ε₁ xx | ε₁ yy | ε₁ zz | ε₁ xy | ε₁ xz | ε₁ yz | ε₂ xx | ε₂ yy | ε₂ zz | ε₂ xy | ε₂ xz | ε₂ yz | n | k | α (1/µm) | R (%) |
| --- | --- | --- | --- | --- | --- | --- | --- | --- | --- | --- | --- | --- | --- | --- | --- | --- |
| 0.0 | 2.75 | 2.80 | 2.80 | 0.02 | 0.02 | 0.01 | 0.00 | 0.00 | 0.00 | 0.00 | 0.00 | 0.00 | 1.669 | 0.000 | 0.00 | 6.3 |
| 0.5 | 2.76 | 2.81 | 2.81 | 0.02 | 0.02 | 0.01 | 0.00 | 0.00 | 0.00 | 0.00 | 0.00 | 0.00 | 1.670 | 0.000 | 0.00 | 6.3 |
| 1.0 | 2.77 | 2.83 | 2.83 | 0.02 | 0.02 | 0.01 | 0.00 | 0.00 | 0.00 | 0.00 | 0.00 | 0.00 | 1.676 | 0.000 | 0.00 | 6.4 |
| 1.5 | 2.81 | 2.87 | 2.86 | 0.02 | 0.03 | 0.01 | 0.00 | 0.00 | 0.00 | 0.00 | 0.00 | 0.00 | 1.687 | 0.000 | 0.00 | 6.5 |
| 2.0 | 2.86 | 2.92 | 2.91 | 0.02 | 0.03 | 0.01 | 0.00 | 0.00 | 0.00 | 0.00 | 0.00 | 0.00 | 1.702 | 0.000 | 0.00 | 6.7 |
| 2.5 | 2.93 | 3.00 | 2.99 | 0.02 | 0.03 | 0.02 | 0.00 | 0.00 | 0.00 | 0.00 | 0.00 | 0.00 | 1.724 | 0.000 | 0.00 | 7.1 |
| 2.6 | 2.95 | 3.02 | 3.01 | 0.02 | 0.03 | 0.02 | 0.00 | 0.00 | 0.00 | 0.00 | 0.00 | 0.00 | 1.730 | 0.000 | 0.00 | 7.1 |
| 2.7 | 2.96 | 3.04 | 3.03 | 0.02 | 0.03 | 0.02 | 0.00 | 0.00 | 0.00 | 0.00 | 0.00 | 0.00 | 1.736 | 0.000 | 0.00 | 7.2 |
| 2.8 | 2.99 | 3.07 | 3.05 | 0.02 | 0.04 | 0.02 | 0.00 | 0.00 | 0.00 | 0.00 | 0.00 | 0.00 | 1.742 | 0.000 | 0.00 | 7.3 |
| 2.9 | 3.01 | 3.09 | 3.08 | 0.03 | 0.04 | 0.02 | 0.00 | 0.00 | 0.00 | 0.00 | 0.00 | 0.00 | 1.749 | 0.000 | 0.00 | 7.4 |
| 3.0 | 3.03 | 3.12 | 3.10 | 0.03 | 0.04 | 0.02 | 0.00 | 0.00 | 0.00 | 0.00 | 0.00 | 0.00 | 1.757 | 0.000 | 0.00 | 7.5 |
| 3.1 | 3.06 | 3.15 | 3.13 | 0.03 | 0.04 | 0.02 | 0.00 | 0.00 | 0.00 | 0.00 | 0.00 | 0.00 | 1.765 | 0.000 | 0.00 | 7.7 |
| 3.2 | 3.09 | 3.19 | 3.16 | 0.03 | 0.04 | 0.02 | 0.00 | 0.00 | 0.00 | 0.00 | 0.00 | 0.00 | 1.774 | 0.000 | 0.00 | 7.8 |
| 3.3 | 3.12 | 3.22 | 3.20 | 0.03 | 0.04 | 0.02 | 0.00 | 0.00 | 0.00 | 0.00 | 0.00 | 0.00 | 1.784 | 0.000 | 0.00 | 7.9 |
| 3.4 | 3.16 | 3.27 | 3.24 | 0.03 | 0.05 | 0.03 | 0.00 | 0.00 | 0.00 | 0.00 | 0.00 | 0.00 | 1.795 | 0.000 | 0.00 | 8.1 |
| 3.5 | 3.21 | 3.32 | 3.29 | 0.04 | 0.05 | 0.03 | 0.00 | 0.00 | 0.00 | 0.00 | 0.00 | 0.00 | 1.809 | 0.000 | 0.00 | 8.3 |
| 3.6 | 3.26 | 3.38 | 3.35 | 0.04 | 0.05 | 0.04 | 0.00 | 0.00 | 0.00 | 0.00 | 0.00 | 0.00 | 1.826 | 0.001 | 0.02 | 8.5 |
| 3.7 | 3.34 | 3.46 | 3.43 | 0.05 | 0.06 | 0.04 | 0.02 | 0.03 | 0.03 | -0.01 | 0.00 | 0.02 | 1.847 | 0.007 | 0.28 | 8.9 |
| 3.8 | 3.43 | 3.53 | 3.47 | 0.07 | 0.09 | 0.02 | 0.08 | 0.10 | 0.11 | 0.04 | 0.00 | 0.01 | 1.865 | 0.026 | 1.00 | 9.1 |
| 3.9 | 3.52 | 3.56 | 3.52 | 0.09 | 0.10 | 0.05 | 0.15 | 0.09 | 0.08 | 0.03 | 0.05 | 0.00 | 1.880 | 0.029 | 1.16 | 9.3 |
| 4.0 | 3.37 | 3.64 | 3.61 | 0.01 | 0.04 | 0.03 | 0.33 | 0.07 | 0.07 | 0.08 | 0.07 | 0.02 | 1.881 | 0.042 | 1.72 | 9.4 |
| 4.1 | 3.44 | 3.78 | 3.76 | 0.01 | 0.04 | 0.04 | 0.21 | 0.12 | 0.13 | 0.05 | 0.02 | 0.01 | 1.913 | 0.040 | 1.66 | 9.8 |
| 4.2 | 3.65 | 3.99 | 3.87 | 0.04 | 0.06 | 0.08 | 0.30 | 0.22 | 0.31 | 0.05 | 0.03 | 0.01 | 1.960 | 0.070 | 2.99 | 10.6 |
| 4.3 | 3.52 | 4.04 | 3.79 | 0.05 | 0.09 | 0.05 | 0.48 | 0.45 | 0.39 | 0.10 | 0.07 | 0.07 | 1.948 | 0.113 | 4.92 | 10.5 |
| 4.4 | 3.47 | 3.99 | 3.84 | 0.00 | 0.05 | 0.03 | 0.47 | 0.76 | 0.57 | 0.08 | 0.04 | 0.12 | 1.947 | 0.155 | 6.91 | 10.6 |
| 4.5 | 3.46 | 4.06 | 3.83 | -0.01 | 0.03 | -0.02 | 0.44 | 0.76 | 0.69 | 0.06 | 0.05 | 0.01 | 1.952 | 0.161 | 7.36 | 10.7 |
| 4.6 | 3.48 | 3.98 | 3.71 | -0.05 | 0.04 | 0.02 | 0.43 | 1.03 | 0.72 | 0.04 | 0.05 | 0.02 | 1.939 | 0.188 | 8.76 | 10.6 |
| 4.7 | 3.56 | 3.77 | 3.73 | -0.02 | 0.03 | 0.06 | 0.43 | 1.12 | 0.74 | -0.01 | 0.03 | 0.04 | 1.930 | 0.198 | 9.44 | 10.5 |
| 4.8 | 3.55 | 3.63 | 3.69 | 0.01 | 0.07 | 0.00 | 0.48 | 1.10 | 0.83 | 0.01 | 0.07 | 0.06 | 1.915 | 0.210 | 10.23 | 10.4 |
| 4.9 | 3.62 | 3.54 | 3.61 | -0.01 | 0.02 | 0.01 | 0.50 | 1.18 | 0.81 | 0.04 | 0.09 | 0.03 | 1.908 | 0.217 | 10.80 | 10.3 |
| 5.0 | 3.64 | 3.51 | 3.68 | -0.05 | 0.02 | 0.05 | 0.45 | 0.93 | 0.70 | 0.00 | 0.00 | 0.00 | 1.908 | 0.182 | 9.20 | 10.1 |
| 5.1 | 3.68 | 3.55 | 3.77 | -0.03 | 0.06 | 0.07 | 0.43 | 0.84 | 0.67 | -0.03 | 0.04 | 0.06 | 1.922 | 0.169 | 8.72 | 10.3 |
| 5.2 | 3.86 | 3.72 | 3.96 | 0.02 | 0.05 | 0.11 | 0.56 | 0.87 | 0.81 | -0.12 | 0.05 | 0.04 | 1.970 | 0.189 | 9.98 | 11.1 |
| 5.3 | 4.19 | 3.91 | 3.96 | 0.04 | 0.03 | 0.08 | 0.58 | 0.88 | 1.02 | -0.06 | 0.06 | 0.11 | 2.016 | 0.205 | 11.04 | 11.8 |
| 5.4 | 3.80 | 3.84 | 3.71 | 0.11 | 0.06 | 0.09 | 0.83 | 1.25 | 1.16 | -0.11 | 0.07 | 0.21 | 1.964 | 0.274 | 15.02 | 11.4 |
| 5.5 | 4.05 | 3.88 | 3.87 | 0.04 | 0.09 | -0.07 | 0.74 | 1.24 | 1.01 | 0.04 | 0.13 | 0.18 | 1.999 | 0.249 | 13.87 | 11.8 |
| 5.6 | 4.24 | 4.07 | 4.09 | -0.04 | 0.08 | -0.09 | 0.78 | 1.23 | 0.96 | 0.01 | 0.05 | 0.11 | 2.048 | 0.242 | 13.74 | 12.4 |
| 5.7 | 4.63 | 4.10 | 4.16 | 0.02 | 0.05 | -0.03 | 1.07 | 1.55 | 1.18 | -0.14 | 0.15 | 0.04 | 2.095 | 0.302 | 17.45 | 13.4 |
| 5.8 | 4.58 | 4.31 | 4.62 | -0.03 | 0.00 | 0.02 | 1.84 | 1.99 | 1.49 | -0.04 | 0.23 | 0.04 | 2.161 | 0.410 | 24.07 | 15.0 |
| 5.9 | 4.54 | 3.69 | 4.47 | 0.51 | -0.24 | 0.02 | 2.92 | 3.22 | 2.30 | -0.40 | 0.23 | 0.21 | 2.159 | 0.652 | 38.96 | 17.3 |
| 6.0 | 3.63 | 3.38 | 3.22 | 0.85 | 0.15 | -0.20 | 3.06 | 3.29 | 3.25 | 0.11 | -0.28 | 0.71 | 2.011 | 0.795 | 48.36 | 17.3 |
| 6.1 | 2.54 | 2.16 | 2.53 | -0.02 | 0.25 | -0.38 | 3.00 | 2.14 | 2.27 | 0.38 | 0.01 | -0.01 | 1.712 | 0.722 | 44.63 | 13.1 |
| 6.2 | 2.25 | 2.62 | 2.96 | -0.03 | 0.07 | -0.04 | 1.25 | 1.55 | 1.51 | -0.06 | 0.20 | 0.09 | 1.672 | 0.430 | 27.00 | 8.7 |
| 6.3 | 2.83 | 2.59 | 3.12 | -0.02 | -0.16 | -0.21 | 0.98 | 1.19 | 1.54 | -0.02 | 0.00 | 0.02 | 1.724 | 0.359 | 22.91 | 8.7 |
| 6.4 | 3.35 | 2.66 | 3.05 | 0.18 | 0.09 | -0.13 | 0.92 | 1.20 | 1.03 | -0.12 | -0.06 | 0.11 | 1.764 | 0.297 | 19.28 | 8.8 |
| 6.5 | 3.55 | 3.13 | 3.29 | 0.24 | 0.07 | -0.16 | 1.46 | 1.01 | 1.06 | 0.17 | 0.12 | 0.09 | 1.850 | 0.318 | 20.95 | 10.0 |
| 6.6 | 3.78 | 3.29 | 3.83 | 0.22 | 0.05 | -0.15 | 0.84 | 0.94 | 0.83 | -0.01 | 0.04 | -0.04 | 1.920 | 0.226 | 15.13 | 10.5 |
| 6.7 | 4.21 | 4.01 | 4.56 | 0.29 | 0.17 | 0.07 | 1.69 | 1.04 | 0.98 | 0.30 | 0.01 | -0.10 | 2.085 | 0.297 | 20.15 | 13.2 |
| 6.8 | 3.83 | 4.18 | 4.92 | 0.02 | 0.17 | -0.09 | 2.71 | 1.79 | 2.72 | 0.31 | 0.31 | 0.16 | 2.150 | 0.559 | 38.56 | 16.0 |
| 6.9 | 3.31 | 3.91 | 4.11 | 0.27 | 0.01 | -0.25 | 2.12 | 2.59 | 2.89 | 0.49 | 0.25 | 0.11 | 2.040 | 0.620 | 43.36 | 15.2 |
| 7.0 | 3.39 | 3.41 | 3.21 | -0.08 | 0.09 | -0.34 | 2.10 | 2.61 | 3.13 | 0.45 | 0.08 | -0.02 | 1.947 | 0.672 | 47.68 | 14.9 |
| 7.1 | 3.47 | 3.21 | 3.89 | -0.33 | 0.02 | -0.23 | 1.87 | 2.66 | 2.45 | 0.48 | 0.13 | -0.13 | 1.968 | 0.592 | 42.57 | 14.3 |
| 7.2 | 3.74 | 3.04 | 4.16 | -0.35 | 0.20 | -0.33 | 2.16 | 2.66 | 3.22 | 0.02 | 0.46 | -0.23 | 2.021 | 0.664 | 48.44 | 15.5 |
| 7.3 | 3.80 | 2.77 | 3.24 | -0.10 | -0.09 | 0.18 | 2.97 | 2.65 | 4.30 | -0.01 | 0.03 | -0.21 | 1.990 | 0.831 | 61.45 | 17.4 |
| 7.4 | 2.88 | 2.72 | 2.33 | 0.21 | 0.13 | -0.44 | 2.98 | 2.60 | 4.27 | 0.18 | 0.50 | -0.21 | 1.851 | 0.887 | 66.49 | 16.9 |
| 7.5 | 2.24 | 2.55 | 1.63 | -0.13 | -0.18 | -0.24 | 2.72 | 2.60 | 3.27 | 0.36 | 0.67 | -0.43 | 1.690 | 0.847 | 64.36 | 15.2 |
| 7.6 | 2.20 | 2.47 | 1.16 | -0.30 | -0.75 | 0.18 | 2.38 | 2.51 | 2.86 | 0.61 | 0.62 | -0.17 | 1.609 | 0.803 | 61.85 | 15.2 |
| 7.7 | 2.66 | 2.42 | 1.63 | -0.41 | -0.85 | 0.06 | 2.04 | 2.41 | 2.18 | 0.24 | 0.22 | -0.35 | 1.640 | 0.674 | 52.60 | 12.9 |
| 7.8 | 2.66 | 2.15 | 1.64 | -0.49 | -0.43 | 0.26 | 1.69 | 2.23 | 1.99 | -0.17 | -0.37 | 0.14 | 1.592 | 0.619 | 48.96 | 10.5 |
| 7.9 | 3.50 | 2.05 | 1.94 | -0.45 | -0.52 | 0.25 | 1.93 | 1.89 | 1.45 | -0.02 | -0.26 | 0.01 | 1.665 | 0.528 | 42.25 | 10.0 |
| 8.0 | 3.87 | 2.67 | 2.72 | -0.41 | -0.24 | 0.17 | 2.19 | 1.44 | 1.26 | -0.10 | -0.10 | 0.13 | 1.814 | 0.449 | 36.44 | 10.5 |
| 8.1 | 2.46 | 2.67 | 3.25 | 0.28 | -0.07 | -0.50 | 2.25 | 1.46 | 1.64 | -0.35 | -0.39 | 0.17 | 1.747 | 0.510 | 41.88 | 10.9 |
| 8.2 | 3.49 | 2.96 | 3.29 | -0.07 | -0.06 | -0.18 | 2.51 | 2.60 | 2.77 | -0.39 | -0.26 | 0.03 | 1.926 | 0.682 | 56.65 | 14.6 |
| 8.3 | 3.48 | 3.42 | 2.14 | -0.18 | 0.59 | -0.41 | 3.71 | 2.62 | 4.53 | 0.06 | -0.61 | -0.11 | 1.965 | 0.921 | 77.52 | 19.1 |
| 8.4 | 2.16 | 2.00 | 1.66 | 0.40 | 0.45 | 0.26 | 3.62 | 2.89 | 3.17 | -0.40 | 0.40 | -0.39 | 1.689 | 0.955 | 81.34 | 17.2 |
| 8.5 | 2.29 | 2.56 | 2.01 | 0.20 | 0.27 | -0.01 | 4.28 | 2.64 | 2.87 | 0.21 | 0.26 | -0.15 | 1.771 | 0.921 | 79.36 | 16.8 |
| 8.6 | 2.15 | 2.60 | 1.97 | 0.22 | 0.27 | -0.02 | 3.58 | 2.43 | 2.71 | -0.10 | 0.71 | -0.27 | 1.718 | 0.846 | 73.70 | 15.1 |
| 8.7 | 1.78 | 2.66 | 1.86 | 0.43 | -0.23 | 0.18 | 3.56 | 3.02 | 2.55 | 0.21 | 0.33 | -0.37 | 1.703 | 0.894 | 78.80 | 16.2 |
| 8.8 | 1.08 | 2.63 | 2.22 | -0.10 | -0.02 | 0.38 | 3.28 | 3.16 | 2.50 | 0.73 | -0.04 | -0.18 | 1.666 | 0.894 | 79.75 | 16.1 |
| 8.9 | 0.31 | 1.84 | 1.19 | -0.20 | -0.88 | 0.22 | 3.77 | 3.38 | 2.94 | 0.40 | 0.74 | 0.01 | 1.526 | 1.102 | 99.41 | 20.3 |
| 9.0 | 0.80 | 0.44 | 1.28 | -0.85 | -0.35 | 0.45 | 2.70 | 5.06 | 2.66 | 0.89 | -0.03 | -0.36 | 1.485 | 1.170 | 106.70 | 20.9 |
| 9.1 | 1.22 | 0.65 | 1.46 | -0.46 | -0.13 | -0.02 | 2.35 | 2.85 | 2.86 | -0.68 | -0.64 | 0.45 | 1.417 | 0.948 | 87.43 | 15.9 |
| 9.2 | 1.61 | 1.74 | 1.54 | -0.22 | 0.19 | -0.02 | 2.36 | 1.92 | 1.89 | -0.32 | -0.10 | -0.02 | 1.458 | 0.706 | 65.81 | 10.8 |
| 9.3 | 1.75 | 2.20 | 2.25 | -0.35 | 0.03 | 0.14 | 1.90 | 2.32 | 2.01 | -0.21 | 0.07 | -0.11 | 1.581 | 0.657 | 61.93 | 10.9 |
| 9.4 | 2.35 | 2.42 | 2.54 | -0.33 | 0.14 | 0.39 | 2.61 | 2.57 | 2.53 | -0.37 | 0.19 | 0.28 | 1.729 | 0.743 | 70.81 | 13.5 |
| 9.5 | 1.94 | 2.10 | 2.19 | 0.37 | -0.44 | 0.31 | 3.06 | 3.20 | 3.53 | -0.46 | 0.31 | 0.63 | 1.724 | 0.947 | 91.14 | 17.3 |
| 9.6 | 1.97 | 1.47 | 1.90 | -0.12 | -0.39 | -0.18 | 3.32 | 4.27 | 3.64 | -0.12 | 0.21 | 0.26 | 1.722 | 1.087 | 105.74 | 19.9 |
| 9.7 | 1.30 | 0.89 | 1.36 | -0.17 | -0.34 | -0.37 | 3.50 | 3.42 | 3.17 | -0.03 | -0.08 | 0.07 | 1.541 | 1.091 | 107.29 | 19.7 |
| 9.8 | 0.72 | 1.02 | 1.18 | -0.11 | -0.51 | -0.37 | 3.09 | 3.42 | 3.40 | -0.25 | 0.11 | -0.01 | 1.486 | 1.111 | 110.33 | 20.3 |
| 9.9 | 0.23 | 0.40 | 0.37 | 0.09 | -0.26 | -0.04 | 2.99 | 3.10 | 3.51 | -0.21 | -0.52 | -0.22 | 1.332 | 1.201 | 120.48 | 22.7 |
| 10.0 | 0.27 | 0.27 | -0.08 | 0.09 | -0.20 | 0.20 | 2.77 | 2.90 | 2.77 | 0.15 | -0.35 | -0.28 | 1.218 | 1.155 | 117.07 | 22.2 |
| 10.1 | 0.02 | 0.17 | 0.26 | -0.18 | -0.19 | 0.16 | 2.21 | 2.35 | 2.19 | -0.09 | -0.34 | 0.04 | 1.097 | 1.025 | 104.95 | 19.9 |
| 10.2 | 0.39 | 0.26 | 0.45 | -0.05 | 0.02 | 0.04 | 2.06 | 2.06 | 2.00 | -0.43 | -0.36 | 0.10 | 1.104 | 0.923 | 95.39 | 16.3 |
| 10.3 | 0.45 | 0.59 | 0.61 | 0.21 | 0.00 | -0.01 | 1.83 | 1.77 | 1.88 | -0.18 | -0.27 | 0.18 | 1.109 | 0.824 | 86.05 | 13.5 |
| 10.4 | 0.35 | 0.59 | 0.51 | 0.18 | 0.08 | -0.12 | 1.62 | 1.81 | 1.73 | 0.03 | -0.21 | -0.08 | 1.065 | 0.807 | 85.06 | 13.5 |
| 10.5 | 0.70 | 0.66 | 0.71 | 0.00 | 0.09 | 0.02 | 1.46 | 1.60 | 1.64 | 0.00 | -0.16 | -0.07 | 1.096 | 0.715 | 76.05 | 10.6 |
| 10.6 | 0.88 | 0.97 | 0.96 | 0.07 | -0.04 | -0.05 | 1.34 | 1.59 | 1.51 | -0.04 | -0.11 | -0.04 | 1.160 | 0.639 | 68.62 | 8.6 |
| 10.7 | 0.85 | 0.89 | 0.94 | -0.03 | 0.08 | 0.15 | 1.48 | 1.65 | 1.60 | 0.01 | -0.16 | -0.06 | 1.163 | 0.678 | 73.52 | 9.5 |
| 10.8 | 1.05 | 1.14 | 1.06 | 0.02 | -0.01 | 0.07 | 1.66 | 1.79 | 1.89 | -0.09 | -0.14 | 0.12 | 1.258 | 0.708 | 77.49 | 10.1 |
| 10.9 | 0.86 | 0.95 | 0.98 | -0.01 | 0.01 | -0.03 | 1.51 | 1.90 | 1.80 | -0.02 | -0.16 | 0.02 | 1.204 | 0.720 | 79.58 | 10.4 |
| 11.0 | 1.11 | 0.99 | 1.03 | -0.05 | 0.04 | 0.06 | 1.52 | 1.81 | 1.68 | -0.10 | -0.17 | 0.04 | 1.228 | 0.680 | 75.83 | 9.5 |
| 11.1 | 1.02 | 0.87 | 0.92 | -0.01 | 0.10 | -0.03 | 1.53 | 1.86 | 1.59 | -0.05 | -0.13 | 0.17 | 1.192 | 0.695 | 78.23 | 9.9 |
| 11.2 | 1.10 | 0.78 | 1.00 | -0.04 | 0.08 | -0.01 | 1.69 | 1.95 | 1.76 | -0.20 | -0.11 | 0.00 | 1.225 | 0.735 | 83.42 | 10.8 |
| 11.3 | 0.86 | 0.66 | 1.02 | 0.05 | 0.07 | -0.02 | 1.59 | 1.75 | 1.56 | -0.19 | -0.21 | 0.13 | 1.159 | 0.704 | 80.59 | 10.1 |
| 11.4 | 1.08 | 0.73 | 1.08 | 0.19 | 0.16 | -0.14 | 1.43 | 1.56 | 1.74 | -0.08 | -0.08 | -0.02 | 1.186 | 0.664 | 76.76 | 9.5 |
| 11.5 | 1.15 | 0.87 | 1.02 | 0.10 | 0.11 | -0.01 | 1.44 | 1.54 | 1.72 | -0.02 | -0.12 | -0.03 | 1.200 | 0.653 | 76.12 | 9.0 |
| 11.6 | 1.34 | 0.99 | 1.08 | 0.13 | 0.22 | 0.01 | 1.68 | 1.62 | 1.73 | -0.05 | -0.08 | 0.00 | 1.258 | 0.667 | 78.45 | 9.5 |
| 11.7 | 1.01 | 0.76 | 0.92 | 0.07 | 0.18 | -0.05 | 1.43 | 1.55 | 1.69 | 0.03 | -0.06 | 0.02 | 1.160 | 0.672 | 79.65 | 9.5 |
| 11.8 | 1.26 | 0.99 | 1.07 | 0.03 | 0.16 | -0.06 | 1.58 | 1.49 | 1.74 | 0.01 | 0.02 | -0.01 | 1.235 | 0.649 | 77.56 | 8.9 |
| 11.9 | 1.21 | 0.94 | 0.98 | 0.07 | 0.11 | -0.01 | 1.65 | 1.53 | 1.73 | -0.03 | 0.04 | 0.00 | 1.221 | 0.671 | 80.88 | 9.3 |
| 12.0 | 1.11 | 0.90 | 0.99 | 0.07 | 0.11 | -0.04 | 1.80 | 1.61 | 1.77 | -0.04 | 0.02 | 0.06 | 1.223 | 0.705 | 85.80 | 10.1 |
| 12.1 | 1.07 | 0.93 | 0.90 | 0.08 | 0.17 | -0.05 | 1.69 | 1.46 | 1.70 | 0.05 | -0.02 | -0.02 | 1.193 | 0.676 | 82.93 | 9.5 |
| 12.2 | 1.03 | 0.99 | 0.91 | 0.04 | 0.08 | -0.07 | 1.72 | 1.60 | 1.84 | 0.07 | 0.09 | 0.09 | 1.215 | 0.707 | 87.41 | 10.1 |
| 12.3 | 1.15 | 1.07 | 1.04 | -0.01 | 0.14 | -0.10 | 1.73 | 1.58 | 1.69 | -0.02 | 0.04 | -0.09 | 1.240 | 0.674 | 83.98 | 9.4 |
| 12.4 | 1.03 | 0.97 | 0.82 | 0.07 | 0.06 | -0.06 | 1.62 | 1.61 | 1.70 | -0.07 | 0.05 | -0.06 | 1.190 | 0.690 | 86.71 | 9.8 |
| 12.5 | 1.17 | 1.03 | 0.97 | 0.08 | 0.16 | -0.04 | 1.79 | 1.67 | 1.83 | -0.05 | 0.12 | -0.10 | 1.248 | 0.707 | 89.56 | 10.2 |
| 12.6 | 0.99 | 0.82 | 0.66 | 0.10 | 0.10 | 0.02 | 1.76 | 1.56 | 1.74 | 0.05 | 0.11 | -0.04 | 1.162 | 0.725 | 92.65 | 10.7 |
| 12.7 | 1.08 | 0.81 | 0.70 | 0.12 | 0.07 | 0.09 | 1.77 | 1.63 | 1.68 | 0.04 | 0.13 | -0.10 | 1.176 | 0.720 | 92.71 | 10.6 |
| 12.8 | 1.00 | 0.96 | 0.82 | 0.07 | 0.00 | 0.10 | 1.87 | 1.53 | 1.59 | 0.08 | 0.17 | 0.03 | 1.189 | 0.700 | 90.84 | 10.0 |
| 12.9 | 0.77 | 0.89 | 0.71 | 0.01 | -0.03 | -0.02 | 1.81 | 1.64 | 1.68 | 0.02 | 0.14 | -0.04 | 1.158 | 0.740 | 96.73 | 11.0 |
| 13.0 | 0.62 | 0.84 | 0.71 | 0.02 | -0.08 | 0.03 | 1.87 | 1.68 | 1.58 | 0.13 | 0.09 | 0.07 | 1.137 | 0.753 | 99.18 | 11.4 |
| 13.1 | 0.72 | 0.72 | 0.59 | 0.03 | -0.04 | 0.06 | 1.69 | 1.67 | 1.65 | 0.08 | 0.11 | 0.07 | 1.113 | 0.749 | 99.48 | 11.4 |
| 13.2 | 0.69 | 0.74 | 0.64 | 0.02 | -0.14 | 0.06 | 1.63 | 1.52 | 1.38 | 0.08 | 0.13 | 0.00 | 1.084 | 0.696 | 93.13 | 10.2 |
| 13.3 | 0.44 | 0.56 | 0.51 | -0.13 | -0.10 | 0.03 | 1.66 | 1.69 | 1.50 | 0.19 | 0.06 | 0.11 | 1.049 | 0.770 | 103.86 | 12.4 |
| 13.4 | 0.62 | 0.65 | 0.69 | -0.09 | -0.14 | -0.04 | 1.63 | 1.60 | 1.45 | 0.09 | 0.04 | 0.08 | 1.082 | 0.720 | 97.82 | 10.9 |
| 13.5 | 0.51 | 0.68 | 0.68 | -0.13 | -0.17 | -0.12 | 1.36 | 1.32 | 1.37 | 0.11 | 0.01 | 0.09 | 1.027 | 0.657 | 89.94 | 9.8 |
| 14.0 | 0.55 | 0.52 | 0.53 | -0.10 | -0.11 | -0.10 | 1.43 | 1.35 | 1.32 | -0.13 | -0.05 | 0.05 | 1.001 | 0.683 | 96.93 | 10.6 |
| 14.5 | 0.54 | 0.57 | 0.59 | 0.04 | 0.03 | -0.01 | 1.29 | 1.30 | 1.19 | -0.08 | -0.07 | -0.03 | 0.988 | 0.639 | 93.87 | 9.4 |
| 15.0 | 0.60 | 0.73 | 0.74 | 0.08 | 0.01 | 0.01 | 1.12 | 1.13 | 1.14 | -0.06 | -0.07 | 0.01 | 1.003 | 0.563 | 85.65 | 7.4 |
| 15.5 | 0.62 | 0.60 | 0.71 | 0.10 | 0.01 | 0.00 | 1.06 | 1.11 | 1.21 | 0.02 | -0.04 | -0.01 | 0.987 | 0.572 | 89.90 | 7.7 |
| 16.0 | 0.57 | 0.58 | 0.55 | 0.02 | -0.01 | -0.07 | 1.08 | 0.95 | 1.18 | 0.07 | -0.07 | -0.02 | 0.943 | 0.568 | 92.04 | 8.0 |
| 16.5 | 0.67 | 0.53 | 0.55 | 0.07 | 0.10 | 0.01 | 1.03 | 1.00 | 0.96 | 0.11 | 0.01 | 0.05 | 0.932 | 0.534 | 89.36 | 7.3 |
| 17.0 | 0.46 | 0.61 | 0.59 | -0.02 | 0.06 | -0.04 | 1.03 | 0.98 | 0.94 | 0.10 | 0.03 | 0.02 | 0.917 | 0.537 | 92.56 | 7.5 |
| 17.5 | 0.53 | 0.67 | 0.74 | -0.04 | 0.00 | 0.02 | 0.84 | 0.88 | 0.79 | 0.02 | 0.05 | -0.03 | 0.922 | 0.453 | 80.34 | 5.5 |
| 18.0 | 0.68 | 0.65 | 0.76 | -0.01 | -0.03 | -0.03 | 0.75 | 0.84 | 0.85 | 0.02 | 0.00 | -0.02 | 0.940 | 0.432 | 78.88 | 4.9 |
| 18.5 | 0.68 | 0.70 | 0.78 | -0.02 | 0.00 | -0.04 | 0.92 | 0.89 | 0.95 | -0.01 | 0.02 | -0.04 | 0.971 | 0.474 | 88.95 | 5.5 |
| 19.0 | 0.72 | 0.65 | 0.68 | 0.00 | -0.03 | -0.01 | 0.90 | 0.88 | 0.99 | 0.04 | 0.03 | -0.07 | 0.957 | 0.483 | 92.96 | 5.8 |
| 19.5 | 0.59 | 0.64 | 0.58 | -0.07 | 0.01 | 0.08 | 0.92 | 0.85 | 0.85 | 0.04 | 0.00 | -0.03 | 0.913 | 0.477 | 94.23 | 6.1 |
| 20.0 | 0.59 | 0.58 | 0.53 | -0.02 | -0.02 | 0.04 | 0.88 | 0.87 | 0.89 | 0.02 | -0.01 | 0.01 | 0.898 | 0.490 | 99.34 | 6.5 |
| 20.5 | 0.47 | 0.53 | 0.51 | -0.03 | -0.02 | 0.06 | 0.80 | 0.80 | 0.81 | 0.03 | -0.01 | 0.03 | 0.853 | 0.471 | 97.95 | 6.7 |
| 21.0 | 0.45 | 0.45 | 0.43 | 0.00 | 0.00 | 0.01 | 0.70 | 0.74 | 0.71 | 0.00 | -0.01 | 0.02 | 0.802 | 0.446 | 94.96 | 6.9 |
| 21.5 | 0.48 | 0.51 | 0.48 | 0.00 | 0.02 | 0.02 | 0.62 | 0.67 | 0.68 | 0.02 | 0.00 | 0.01 | 0.809 | 0.406 | 88.44 | 5.9 |
| 22.0 | 0.56 | 0.33 | 0.58 | 0.04 | 0.08 | -0.05 | 0.77 | 1.08 | 0.99 | -0.13 | 0.05 | -0.14 | 0.882 | 0.537 | 119.72 | 7.9 |
| 22.5 | 0.52 | 0.48 | 0.41 | -0.01 | -0.02 | 0.00 | 0.58 | 0.59 | 0.56 | 0.00 | 0.01 | 0.01 | 0.779 | 0.370 | 84.40 | 5.7 |
| 23.0 | 0.44 | 0.43 | 0.43 | -0.04 | -0.02 | -0.01 | 0.65 | 0.60 | 0.58 | 0.01 | -0.04 | 0.01 | 0.770 | 0.397 | 92.61 | 6.4 |
| 23.5 | 0.41 | 0.43 | 0.45 | -0.02 | 0.03 | -0.01 | 0.52 | 0.47 | 0.54 | 0.00 | -0.01 | -0.01 | 0.742 | 0.344 | 81.96 | 5.9 |
| 24.0 | 0.46 | 0.45 | 0.46 | -0.01 | 0.00 | -0.03 | 0.48 | 0.52 | 0.53 | -0.01 | -0.01 | 0.00 | 0.757 | 0.336 | 81.79 | 5.4 |
| 24.5 | 0.47 | 0.52 | 0.42 | 0.01 | -0.01 | 0.01 | 0.44 | 0.45 | 0.44 | 0.01 | 0.00 | 0.00 | 0.747 | 0.295 | 73.29 | 4.9 |
| 25.0 | 0.51 | 0.49 | 0.47 | -0.02 | -0.02 | 0.00 | 0.41 | 0.41 | 0.39 | 0.00 | 0.00 | 0.00 | 0.751 | 0.271 | 68.58 | 4.3 |

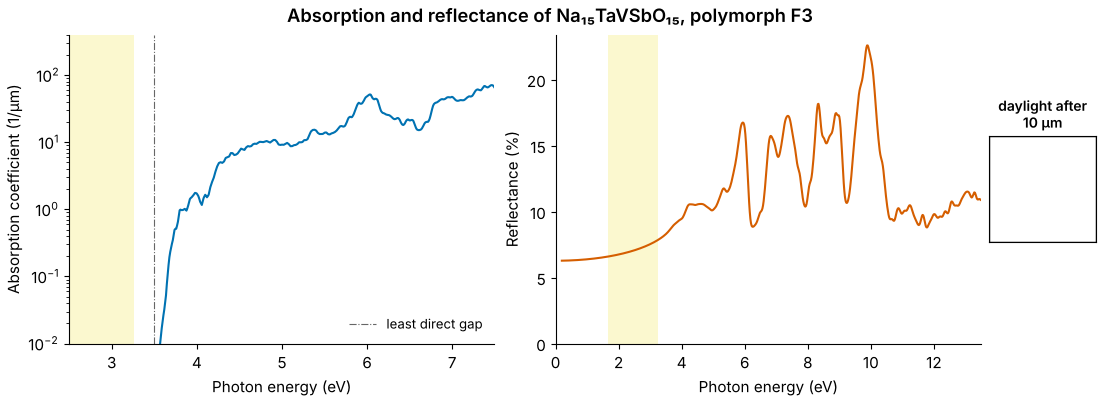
The absorption coefficient of the mean permittivity (left), and the reflectance face on as a mean over polarisations, smoothed by 0.05 eV (middle), moved up by 1.15 eV to HSE06's gap. Yellow marks the visible range. The square is the colour of daylight after 10 µm of the crystal, with no loss to reflection.

Daylight that has passed 10 µm of the crystal has the CIELAB coordinates L* 100, a* 0, b* 0, which is colourless. With no shift it has L* 97, a* -22, b* 115, which is yellow. Daylight and the eye are the CIE's standards, D65 and the observer of 1931. Excitons, which are left out, absorb below the gap, and so could colour it.

These are the most prominent peaks of the mean ε₂ between bands below 13 eV, after smoothing by 0.1 eV. The shares are those of the transitions within 0.25 eV of each, by the shells on which they start and end.

| Energy (eV) | ε₂ | Largest shares |
| --- | --- | --- |
| 5.98 | 2.62 | O p → V d 57% and O p → O p 23% |
| 7.38 | 3.17 | O p → Ta d 28%, O p → O p 26% and O p → V d 21% |
| 8.36 | 3.17 | O p → V d 25%, O p → O p 24% and O p → Ta d 15% |
| 9.72 | 3.43 | O p → O p 24%, O p → Ta d 16% and O p → V d 11% |

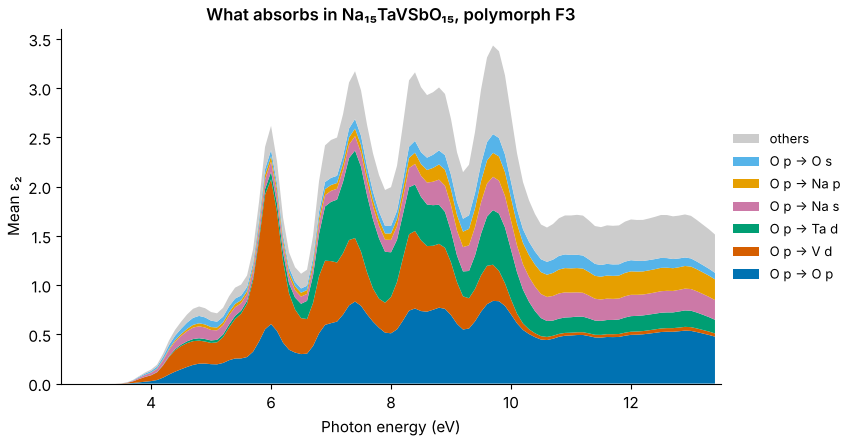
The mean ε₂, moved up by 1.15 eV to HSE06's gap, smoothed by 0.1 eV and split by the shells on which its transitions start and end. The shares are those at the coarser mesh's points, by the states' weights in the atoms' spheres.

#### Energy loss and films

A fast electron loses energy in proportion to −Im(1/ε), which peaks at a plasmon, where ε₁ passes through zero. A peak at which ε₁ stays far from zero comes from transitions between bands, and the main plasmon can lie above the range shown. Local fields, which are left out, move such peaks, and transitions above 30 eV count here only by their static part.

A free-standing film of thickness d passes the share |(1 − r²) e^(iδ) / (1 − r² e^(2iδ))|² of the light, with r = (√ε − 1)/(√ε + 1) and δ = 2π √ε d/λ. The table gives it in %, for the mean permittivity.

| Wavelength (nm) | 50 nm | 200 nm | 1000 nm |
| --- | --- | --- | --- |
| 193 | 36.9 | 2.3 | 0.0 |
| 248 | 53.9 | 13.3 | 0.0 |
| 355 | 71.8 | 99.5 | 89.4 |
| 405 | 74.5 | 84.1 | 81.0 |
| 486 | 79.0 | 76.3 | 96.5 |
| 589 | 83.7 | 93.3 | 89.7 |
| 656 | 86.0 | 99.6 | 92.1 |
| 1064 | 93.8 | 80.2 | 93.9 |
| 1550 | 96.9 | 78.3 | 93.8 |
| 2500 | 98.8 | 86.3 | 82.1 |

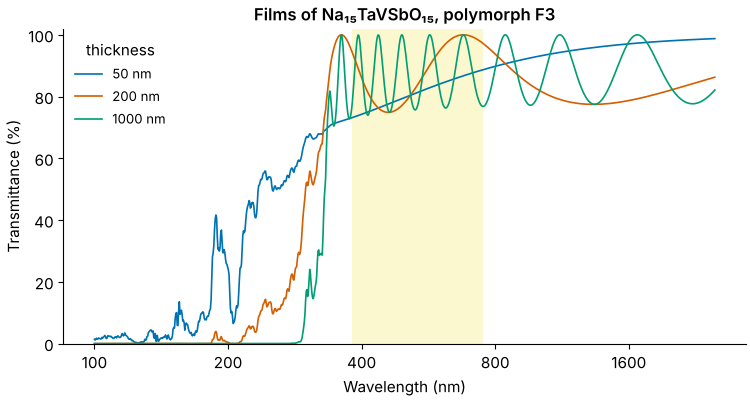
The transmittance of free-standing films of fine grains, with their interference fringes, moved up by 1.15 eV to HSE06's gap. Yellow marks the visible range.

#### Refractive index

Under the gap the principal indices are the roots of the tensor's eigenvalues, and the birefringence is the greatest less the least. The lattice's part, which lowers the index in the infrared, is left out.

| Wavelength (nm) | Least | Middle | Greatest | Mean | Birefringence |
| --- | --- | --- | --- | --- | --- |
| 405 | 1.740 | 1.763 | 1.780 | 1.761 | 0.040 |
| 486 | 1.709 | 1.729 | 1.743 | 1.727 | 0.034 |
| 589 | 1.690 | 1.708 | 1.720 | 1.706 | 0.030 |
| 656 | 1.682 | 1.700 | 1.712 | 1.698 | 0.029 |
| 1064 | 1.665 | 1.681 | 1.691 | 1.679 | 0.027 |
| 1550 | 1.659 | 1.676 | 1.685 | 1.673 | 0.026 |
| 2500 | 1.657 | 1.673 | 1.682 | 1.670 | 0.025 |
| 5000 | 1.655 | 1.671 | 1.680 | 1.669 | 0.025 |

The Abbe number is (n₅₈₉ − 1)/(n₄₈₆ − n₆₅₆) = 0.7060/0.02887 = 24. Infrared phonons and excitons, which are missing, would both lower it.

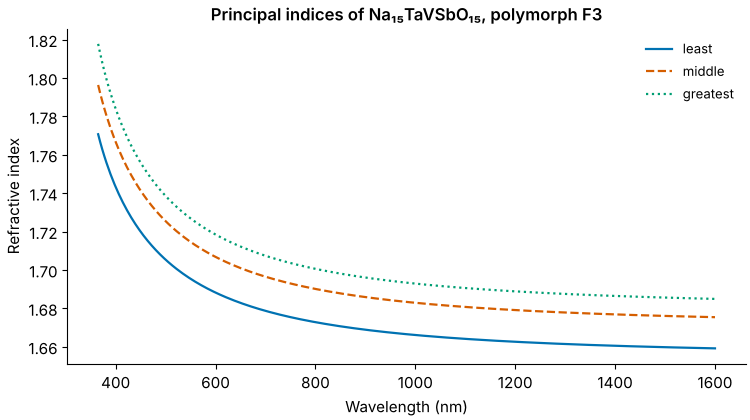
The three principal refractive indices where the crystal doesn't absorb by direct transitions, moved up by 1.15 eV to HSE06's gap. The lattice's part is left out.

Up to 2.62 eV the mean permittivity fits Sellmeier's form n² = 1.8370 + 0.9472 λ²/(λ² − 0.04088), with λ in µm, and misses by 7.6e-05 as a root mean square. From it come the group index, n − λ dn/dλ, and the dispersion of the group velocity, λ³/(2πc²) d²n/dλ². The lattice's part, which turns the dispersion negative in the infrared, is left out.

| Wavelength (nm) | Index | Group index | Dispersion (fs²/mm) |
| --- | --- | --- | --- |
| 486 | 1.727 | 1.866 | 449 |
| 589 | 1.706 | 1.790 | 306 |
| 656 | 1.698 | 1.763 | 254 |
| 1064 | 1.679 | 1.701 | 130 |
| 1550 | 1.673 | 1.683 | 84 |
| 2500 | 1.670 | 1.674 | 50 |

#### Excitons

The gap is indirect, so this is the exciton between the two band edges, and not the one that light makes directly. The band structure's run gave the edges' curvatures along x, y and z, as inverse masses in units of the free electron's: 0.315, 0.010, 0.037 for holes and 1.648, 1.449, 1.228 for electrons. Their means are 0.121 and 1.442, so the reduced mass is μ = 1/(0.121 + 1.442) = 0.640. With the electronic permittivity ε = 2.78, the hydrogen model binds an exciton by 13.606 eV × μ/ε² = 1124 meV, at a radius of 0.529 Å × ε/μ = 2.3 Å. That radius is under 8 Å, the least at which the model is trusted here, so the number only says that the exciton is tightly bound.

#### As a solar absorber

A film of thickness d with a mirror behind it absorbs the share 1 − exp(−2αd) of each energy in the standard spectrum AM1.5G (ASTM G173, 1000 W/m²), which gives its short-circuit current J. Its dark current is taken as the emission of a perfect absorber with its gap of 3.4475 eV, without spin–orbit coupling, at 300 K: J₀ = 2πq (kT)³ (x² + 2x + 2) exp(−x)/(h³c²) = 6.00e-52 mA/cm², with q the electron's charge and x the gap over kT. So a weak edge lowers the current, and isn't allowed to raise the open-circuit voltage, V = kT ln(J/J₀ + 1)/q. The efficiency is the greatest power on the diode's curve, J × V × the fill factor, over the sunlight's. All the sunlight above the gap would give 0.5 mA/cm² and 1.5%, which is Shockley and Queisser's limit. Defects, reflection and transport are left out.

| Thickness (nm) | J (mA/cm²) | Share of the light above the gap (%) | V (V) | Fill factor | Efficiency (%) |
| --- | --- | --- | --- | --- | --- |
| 50 | 0.02 | 3 | 2.941 | 0.950 | 0.0 |
| 100 | 0.03 | 6 | 2.958 | 0.950 | 0.1 |
| 200 | 0.05 | 10 | 2.974 | 0.950 | 0.2 |
| 500 | 0.11 | 21 | 2.991 | 0.951 | 0.3 |
| 1000 | 0.16 | 31 | 3.001 | 0.951 | 0.5 |
| 2000 | 0.20 | 39 | 3.008 | 0.951 | 0.6 |
| 5000 | 0.25 | 49 | 3.013 | 0.951 | 0.7 |

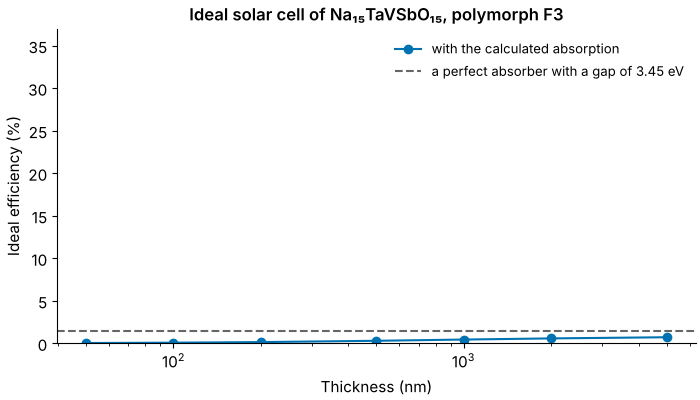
An ideal solar cell's efficiency against the film's thickness, with two passes of the light and a perfect absorber's dark current.

#### Error bars

Each value was found again from the coarser mesh's spectrum, and with the gap raised by its own error bar. Its error bar is the root of the sum of the two changes' squares. That covers the sampling of the Brillouin zone alone. The last column has each value with r²SCAN+rVV10's own gap, and so shows how much it hangs on the functional. Neither covers excitons, local fields or the lattice's motion.

|  | Finer mesh | Coarser mesh | Gap raised by its error bar | ± | With no shift |
| --- | --- | --- | --- | --- | --- |
| Mean electronic permittivity after the shift | 2.784 | 2.783 | 2.783 | 0.002 | 3.048 |
| Least principal permittivity | 2.738 | 2.738 | 2.738 | 0.001 | 2.989 |
| Greatest principal permittivity | 2.822 | 2.821 | 2.821 | 0.002 | 3.100 |
| Mean index at 589 nm | 1.7060 | 1.7056 | 1.7056 | 0.0006 | 1.8187 |
| Birefringence at 589 nm without local fields | 0.0305 | 0.0299 | 0.0304 | 0.0005 | 0.0456 |
| Abbe number | 24.5 | 24.5 | 24.5 | 0.1 | – |
| Energy at which absorption first reaches 1 per µm (eV) | 3.800 | 3.810 | 3.812 | 0.015 | 2.769 |
| Absorption 0.5 eV above the least direct gap (1/µm) | 1.73 | 1.84 | 1.74 | 0.11 | 1.22 |
| Absorption 1 eV above the least direct gap (1/µm) | 7.28 | 6.85 | 7.21 | 0.44 | 5.29 |
| Ideal solar efficiency of a 500 nm film (%) | 0.31 | 0.29 | 0.30 | 0.01 | 6.86 |
| Ideal solar efficiency of a 2 µm film (%) | 0.58 | 0.56 | 0.57 | 0.03 | 10.11 |
| Solar limit of a perfect absorber with the same gap (%) | 1.49 | 1.49 | 1.47 | 0.02 | 16.56 |
| Reflectance at 589 nm (%) | 6.81 | 6.80 | 6.80 | 0.01 | 8.44 |

The error bar of HSE06's gaps is the 0.0049 eV between its two meshes, and covers the mesh alone.

#### Limits

The shift rests on HSE06. Another hybrid can give another gap, which the error bars don't cover.

The exciton's radius is too small for the hydrogen model, so its binding is only a rough size.

Local fields differ between the axes, so they can change the birefringence by far more than its error bar here. A self-consistent response to a field includes them, and this spectrum doesn't.



Further known sources of error: the limited number of empty bands.

## Carrier masses of Na15TaVSbO15 (F3)

The bands are VASP's, in r²SCAN, with a Hubbard U where the polymorph has one.

The values are those of state F3-1, which stands for the polymorph.

### The bands

The cell, in Å, is the one relaxed in r²SCAN+rVV10, with 33 atoms. Tensors below are in its Cartesian frame, directions in square brackets are the nearest short multiples of its vectors, within 8°, and k-points are fractions of its reciprocal vectors.

```
    5.6709     0.0067     0.0039
    2.6246     9.2489    -0.0051
    2.5764     4.0872     8.4178
```

The density was found in r²SCAN without spin–orbit coupling, in VASP, with plane waves to 500 eV on a 5×3×3 mesh. rVV10, which serves the forces, is left out.

VASP printed these iterations, with the energy, its change and the residuals:

```
       N       E                     dE             d eps       ncg     rms          rms(c)
DAV:   1    -0.305558339195E+03   -0.30556E+03   -0.87226E+00 12210   0.342E+01    0.408E+01
DAV:   2    -0.304511321572E+03    0.10470E+01   -0.75185E+00 12030   0.300E+01    0.254E+01
DAV:   3    -0.304666209531E+03   -0.15489E+00   -0.72048E+00 12110   0.341E+01    0.185E+01
DAV:   4    -0.302945540203E+03    0.17207E+01   -0.16219E+00 11850   0.114E+01    0.267E+00
DAV:   5    -0.302890217665E+03    0.55323E-01   -0.35847E-01 12280   0.403E+00    0.903E-01
DAV:   6    -0.302888052892E+03    0.21648E-02   -0.38329E-02 12210   0.115E+00    0.400E-01
DAV:   7    -0.302887717336E+03    0.33556E-03   -0.22421E-03 11330   0.458E-01    0.260E-01
DAV:   8    -0.302887510112E+03    0.20722E-03   -0.86479E-04 10000   0.328E-01    0.988E-02
DAV:   9    -0.302887384398E+03    0.12571E-03   -0.22969E-04  8720   0.174E-01    0.246E-02
DAV:  10    -0.302887344110E+03    0.40288E-04   -0.61580E-05  5900   0.882E-02    0.115E-02
DAV:  11    -0.302887329476E+03    0.14634E-04   -0.25153E-05  4540   0.737E-02    0.735E-03
DAV:  12    -0.302887330563E+03   -0.10874E-05   -0.19718E-05  4050   0.543E-02
   1 F= -.30288733E+03 E0= -.30288733E+03  d E =-.141111E-16
```

Transport needs the bands' slopes within a few kT of each edge, which a uniform mesh smooths over where a valley is narrow. So the levels were found on an 8×6×6 mesh, and its spacing was then halved, up to three times, wherever a band bends sharply near an edge. That gave 155 distinct k-points, 148 of them on the uniform mesh. 15 valence and 4 conduction bands come within 1.2 eV of the edges, and BoltzTraP2 fitted each by a Fourier series that reaches 93 Å in real space. The density, the levels and the fit took 1325 s on 60 CPUs (AMD EPYC).

These are the levels in eV that VASP returned at those k-points, beginning with the nearest to either edge. V1 is the highest valence level and C1 the lowest conduction level.

| k | V3 | V2 | V1 | C1 | C2 | C3 |
| --- | --- | --- | --- | --- | --- | --- |
| (0.5, 0.5, 0.5) | 1.7672 | 1.8115 | 1.8681 | 4.4486 | 4.5188 | 5.5549 |
| (0, 0, 0) | 1.6943 | 1.7722 | 1.8155 | 4.2406 | 4.4356 | 4.4691 |
| (0.5, 0.333, 0.5) | 1.7583 | 1.8086 | 1.8668 | 4.4474 | 4.5230 | 5.5510 |
| (0.5, 0.167, 0.5) | 1.7390 | 1.8027 | 1.8647 | 4.4446 | 4.5310 | 5.5584 |
| (0.5, 0.5, 0.333) | 1.7594 | 1.8112 | 1.8647 | 4.4494 | 4.5207 | 5.5666 |
| (0.5, 0.333, 0.333) | 1.7609 | 1.8069 | 1.8646 | 4.4477 | 4.5228 | 5.5483 |
| (0.5, 0, 0.5) | 1.7280 | 1.7997 | 1.8640 | 4.4431 | 4.5347 | 5.5683 |
| (0.5, 0.167, 0.333) | 1.7467 | 1.8009 | 1.8630 | 4.4450 | 4.5301 | 5.5473 |
| (0.5, 0.333, −0.333) | 1.7447 | 1.8092 | 1.8627 | 4.4482 | 4.5256 | 5.5743 |
| (0.5, 0, 0.333) | 1.7299 | 1.7988 | 1.8616 | 4.4435 | 4.5346 | 5.5669 |
| (0.5, 0.167, −0.333) | 1.7294 | 1.8028 | 1.8613 | 4.4452 | 4.5324 | 5.5772 |
| (0.5, 0.333, 0.167) | 1.7498 | 1.8056 | 1.8588 | 4.4488 | 4.5255 | 5.5655 |
| (0.5, 0.167, 0.167) | 1.7460 | 1.7986 | 1.8584 | 4.4458 | 4.5309 | 5.5545 |
| (0.5, 0.5, 0.167) | 1.7428 | 1.8104 | 1.8581 | 4.4508 | 4.5240 | 5.5855 |
| (0.5, 0, 0.167) | 1.7345 | 1.7963 | 1.8571 | 4.4444 | 4.5346 | 5.5653 |
| (0.5, 0.333, −0.167) | 1.7323 | 1.8080 | 1.8567 | 4.4494 | 4.5278 | 5.5897 |
| (0.5, 0.167, −0.167) | 1.7277 | 1.8007 | 1.8562 | 4.4460 | 4.5330 | 5.5811 |
| (0.5, 0, 0) | 1.7371 | 1.7946 | 1.8554 | 4.4448 | 4.5348 | 5.5651 |
| (0.5, 0.167, 0) | 1.7365 | 1.7983 | 1.8551 | 4.4463 | 4.5323 | 5.5700 |
| (0.5, 0.5, 0) | 1.7337 | 1.8098 | 1.8551 | 4.4516 | 4.5256 | 5.5927 |
| (0.5, 0.333, 0) | 1.7349 | 1.8060 | 1.8550 | 4.4497 | 4.5278 | 5.5841 |
| (0, 0, 0.083) | 1.6922 | 1.7718 | 1.8150 | 4.2540 | 4.4397 | 4.4737 |
| (0, 0.083, 0.083) | 1.6914 | 1.7724 | 1.8150 | 4.2568 | 4.4385 | 4.4794 |
| (0, 0.083, 0) | 1.6919 | 1.7715 | 1.8154 | 4.2571 | 4.4405 | 4.4709 |
| (0.375, 0.333, 0.333) | 1.7619 | 1.8071 | 1.8496 | 4.4448 | 4.5035 | 5.2347 |
| (0.375, 0.5, 0.333) | 1.7611 | 1.8052 | 1.8488 | 4.4426 | 4.5017 | 5.3275 |
| (0.375, 0.167, 0.333) | 1.7500 | 1.8021 | 1.8482 | 4.4442 | 4.5109 | 5.2314 |
| (0.375, −0.333, 0.333) | 1.7493 | 1.7978 | 1.8471 | 4.4393 | 4.5065 | 5.4465 |
| (0.375, 0, 0.333) | 1.7363 | 1.7953 | 1.8465 | 4.4409 | 4.5151 | 5.3230 |
| (0.375, −0.167, 0.333) | 1.7363 | 1.7928 | 1.8462 | 4.4384 | 4.5127 | 5.4491 |
| (0.375, 0.5, 0.5) | 1.7686 | 1.8050 | 1.8459 | 4.4423 | 4.5020 | 5.3602 |
| (0.375, 0.333, 0.5) | 1.7594 | 1.8076 | 1.8458 | 4.4454 | 4.5050 | 5.3063 |
| (0.375, 0.333, 0.167) | 1.7523 | 1.8063 | 1.8449 | 4.4458 | 4.5040 | 5.2457 |
| (0.375, 0.167, 0.167) | 1.7505 | 1.8009 | 1.8447 | 4.4442 | 4.5104 | 5.2088 |
| (0.375, −0.333, 0.5) | 1.7624 | 1.7974 | 1.8442 | 4.4379 | 4.5051 | 5.4531 |
| (0.375, 0.167, 0.5) | 1.7424 | 1.8026 | 1.8439 | 4.4440 | 4.5106 | 5.3356 |
| (0.375, 0.5, 0.167) | 1.7462 | 1.8050 | 1.8433 | 4.4448 | 4.5043 | 5.3627 |
| (0.375, 0, 0.167) | 1.7415 | 1.7948 | 1.8431 | 4.4419 | 4.5163 | 5.2722 |
| (0.375, −0.167, 0.5) | 1.7451 | 1.7925 | 1.8429 | 4.4362 | 4.5102 | 5.5045 |
| (0.375, 0, 0.5) | 1.7344 | 1.7951 | 1.8428 | 4.4393 | 4.5127 | 5.4328 |
| (0.062, 0, 0) | 1.6998 | 1.7716 | 1.8154 | 4.2666 | 4.4427 | 4.4787 |
| (0.375, −0.333, 0.167) | 1.7385 | 1.7977 | 1.8420 | 4.4419 | 4.5097 | 5.4734 |
| (0.375, −0.167, 0.167) | 1.7354 | 1.7928 | 1.8418 | 4.4404 | 4.5153 | 5.4017 |
| (0.375, 0.5, −0.333) | 1.7622 | 1.8045 | 1.8377 | 4.4441 | 4.5046 | 5.4512 |
| (0.375, 0.167, 0) | 1.7423 | 1.8001 | 1.8374 | 4.4441 | 4.5100 | 5.2709 |
| (0.375, 0.333, −0.333) | 1.7475 | 1.8074 | 1.8373 | 4.4469 | 4.5064 | 5.4385 |
| (0.375, −0.333, −0.333) | 1.7654 | 1.7965 | 1.8370 | 4.4389 | 4.5068 | 5.4939 |
| (0.375, 0, 0) | 1.7441 | 1.7935 | 1.8369 | 4.4409 | 4.5151 | 5.3001 |
| (0.375, 0.333, 0) | 1.7392 | 1.8060 | 1.8366 | 4.4472 | 4.5058 | 5.3311 |
| (0.375, −0.167, −0.333) | 1.7527 | 1.7920 | 1.8362 | 4.4362 | 4.5104 | 5.5102 |
| (0.375, 0.167, −0.333) | 1.7346 | 1.8022 | 1.8361 | 4.4441 | 4.5097 | 5.4778 |
| (0.062, 0.083, 0.083) | 1.6993 | 1.7723 | 1.8164 | 4.2727 | 4.4412 | 4.4801 |
| (0.375, 0, −0.333) | 1.7369 | 1.7944 | 1.8357 | 4.4385 | 4.5116 | 5.5007 |
| (0.375, −0.167, 0) | 1.7437 | 1.7919 | 1.8355 | 4.4404 | 4.5155 | 5.4015 |
| (0.375, 0.5, 0) | 1.7389 | 1.8047 | 1.8352 | 4.4465 | 4.5067 | 5.4502 |
| (0.375, −0.333, 0) | 1.7416 | 1.7970 | 1.8346 | 4.4430 | 4.5112 | 5.5036 |
| (0.062, 0, 0.083) | 1.6988 | 1.7712 | 1.8161 | 4.2748 | 4.4474 | 4.4780 |
| (0.375, 0, −0.167) | 1.7414 | 1.7934 | 1.8333 | 4.4392 | 4.5129 | 5.3917 |
| (0.375, 0.167, −0.167) | 1.7339 | 1.8008 | 1.8331 | 4.4441 | 4.5096 | 5.3930 |
| (0.375, 0.333, −0.167) | 1.7369 | 1.8066 | 1.8330 | 4.4479 | 4.5069 | 5.4611 |
| (0.375, −0.167, −0.167) | 1.7520 | 1.7914 | 1.8330 | 4.4382 | 4.5131 | 5.4503 |
| (0.375, 0.5, −0.167) | 1.7475 | 1.8044 | 1.8327 | 4.4463 | 4.5069 | 5.5398 |
| (0.375, −0.333, −0.167) | 1.7553 | 1.7962 | 1.8325 | 4.4415 | 4.5098 | 5.5191 |
| (0.062, 0.083, 0) | 1.6988 | 1.7713 | 1.8157 | 4.2767 | 4.4417 | 4.4792 |
| (0.25, 0.5, 0.167) | 1.7421 | 1.7706 | 1.8264 | 4.4215 | 4.4652 | 5.0600 |
| (0.25, 0.5, 0.333) | 1.7478 | 1.7780 | 1.8260 | 4.4187 | 4.4614 | 5.0513 |
| (0.25, 0.333, 0.167) | 1.7494 | 1.7804 | 1.8256 | 4.4233 | 4.4662 | 4.8711 |
| (0.25, −0.333, 0.333) | 1.7428 | 1.7649 | 1.8252 | 4.4167 | 4.4616 | 5.2099 |
| (0.25, −0.333, 0.167) | 1.7407 | 1.7593 | 1.8251 | 4.4198 | 4.4667 | 5.1871 |
| (0.25, 0.333, 0.333) | 1.7523 | 1.7852 | 1.8250 | 4.4220 | 4.4648 | 4.9038 |
| (0.25, 0.167, 0.167) | 1.7545 | 1.7797 | 1.8234 | 4.4221 | 4.4714 | 4.7857 |
| (0.25, −0.167, 0.333) | 1.7417 | 1.7590 | 1.8231 | 4.4191 | 4.4644 | 5.1491 |
| (0, 0, 0.167) | 1.6864 | 1.7708 | 1.8136 | 4.2856 | 4.4477 | 4.4983 |
| (0.25, 0.167, 0.333) | 1.7495 | 1.7809 | 1.8230 | 4.4235 | 4.4710 | 4.8673 |
| (0.25, −0.167, 0.167) | 1.7456 | 1.7587 | 1.8230 | 4.4205 | 4.4709 | 5.0214 |
| (0.25, 0, 0.167) | 1.7519 | 1.7695 | 1.8221 | 4.4212 | 4.4748 | 4.8432 |
| (0.25, 0, 0.333) | 1.7433 | 1.7684 | 1.8220 | 4.4226 | 4.4699 | 4.9664 |
| (0.125, 0.5, 0.167) | 1.6870 | 1.7646 | 1.8197 | 4.3757 | 4.4407 | 4.8808 |
| (0.125, 0.333, 0.167) | 1.7011 | 1.7715 | 1.8196 | 4.3681 | 4.4442 | 4.6571 |
| (0.25, 0.5, 0) | 1.7397 | 1.7665 | 1.8189 | 4.4231 | 4.4687 | 5.1524 |
| (0.125, 0.167, 0.167) | 1.7134 | 1.7733 | 1.8187 | 4.3419 | 4.4487 | 4.5419 |
| (0.25, 0.333, 0) | 1.7421 | 1.7750 | 1.8187 | 4.4255 | 4.4687 | 4.9554 |
| (0.125, −0.333, 0.167) | 1.6854 | 1.7595 | 1.8186 | 4.3746 | 4.4406 | 4.9345 |
| (0.25, 0.5, 0.5) | 1.7499 | 1.7823 | 1.8181 | 4.4180 | 4.4610 | 5.1332 |
| (0, 0.167, 0.167) | 1.6834 | 1.7730 | 1.8136 | 4.2909 | 4.4389 | 4.5288 |
| (0.125, 0, 0.167) | 1.7119 | 1.7679 | 1.8176 | 4.3437 | 4.4571 | 4.5541 |
| (0.125, −0.167, 0.167) | 1.6981 | 1.7611 | 1.8175 | 4.3660 | 4.4490 | 4.7112 |
| (0.25, 0.333, 0.5) | 1.7483 | 1.7846 | 1.8173 | 4.4232 | 4.4650 | 5.0449 |
| (0.25, −0.333, 0) | 1.7453 | 1.7592 | 1.8172 | 4.4200 | 4.4704 | 5.1761 |
| (0.25, −0.333, 0.5) | 1.7469 | 1.7722 | 1.8172 | 4.4137 | 4.4602 | 5.2466 |
| (0.125, 0.333, 0) | 1.6968 | 1.7644 | 1.8171 | 4.3745 | 4.4519 | 4.7066 |
| (0.125, 0.5, 0) | 1.6853 | 1.7606 | 1.8168 | 4.3762 | 4.4471 | 4.9342 |
| (0.125, 0.5, 0.333) | 1.6858 | 1.7728 | 1.8168 | 4.3711 | 4.4326 | 4.9121 |
| (0.25, 0.167, 0) | 1.7507 | 1.7758 | 1.8168 | 4.4226 | 4.4699 | 4.8346 |
| (0.125, 0.333, 0.333) | 1.6974 | 1.7770 | 1.8166 | 4.3644 | 4.4389 | 4.7393 |
| (0.125, 0.167, 0) | 1.7120 | 1.7687 | 1.8164 | 4.3505 | 4.4516 | 4.5450 |
| (0.25, 0.167, 0.5) | 1.7423 | 1.7772 | 1.8162 | 4.4248 | 4.4686 | 5.0531 |
| (0.125, −0.333, 0.333) | 1.6809 | 1.7653 | 1.8158 | 4.3725 | 4.4317 | 5.0391 |
| (0.125, 0.167, 0.333) | 1.7033 | 1.7737 | 1.8157 | 4.3578 | 4.4511 | 4.6617 |
| (0.25, −0.167, 0.5) | 1.7454 | 1.7613 | 1.8157 | 4.4155 | 4.4613 | 5.2728 |
| (0.125, −0.333, 0) | 1.6891 | 1.7616 | 1.8156 | 4.3711 | 4.4476 | 4.8545 |
| (0, 0.167, 0) | 1.6853 | 1.7693 | 1.8153 | 4.2954 | 4.4486 | 4.4912 |
| (0.25, 0, 0.5) | 1.7413 | 1.7652 | 1.8153 | 4.4217 | 4.4650 | 5.1611 |
| (0.25, −0.167, 0) | 1.7528 | 1.7612 | 1.8153 | 4.4181 | 4.4736 | 4.9849 |
| (0, 0.333, 0) | 1.6664 | 1.7639 | 1.8152 | 4.3449 | 4.4440 | 4.6755 |
| (0.125, 0, 0) | 1.7158 | 1.7694 | 1.8152 | 4.3276 | 4.4528 | 4.5308 |
| (0, 0.5, 0) | 1.6562 | 1.7609 | 1.8151 | 4.3526 | 4.4397 | 4.8583 |
| (0.25, 0, 0) | 1.7560 | 1.7690 | 1.8151 | 4.4180 | 4.4737 | 4.8467 |
| (0.125, 0, 0.333) | 1.6992 | 1.7652 | 1.8149 | 4.3640 | 4.4547 | 4.7185 |
| (0.125, −0.167, 0) | 1.7043 | 1.7662 | 1.8148 | 4.3531 | 4.4533 | 4.6338 |
| (0.125, −0.167, 0.333) | 1.6884 | 1.7612 | 1.8148 | 4.3710 | 4.4407 | 4.9002 |
| (0, 0.167, −0.167) | 1.6743 | 1.7653 | 1.8134 | 4.3322 | 4.4513 | 4.5841 |
| (0, 0.333, 0.167) | 1.6678 | 1.7699 | 1.8133 | 4.3341 | 4.4371 | 4.6659 |
| (0, 0.333, −0.167) | 1.6579 | 1.7623 | 1.8131 | 4.3497 | 4.4388 | 4.8114 |
| (0, 0.5, 0.167) | 1.6544 | 1.7647 | 1.8131 | 4.3495 | 4.4344 | 4.8759 |
| (0.25, 0.333, −0.167) | 1.7394 | 1.7724 | 1.8122 | 4.4260 | 4.4688 | 5.1277 |
| (0.125, 0.333, −0.167) | 1.6885 | 1.7632 | 1.8116 | 4.3747 | 4.4519 | 4.8760 |
| (0.25, 0.333, −0.333) | 1.7427 | 1.7772 | 1.8116 | 4.4251 | 4.4667 | 5.2253 |
| (0.125, 0.167, −0.167) | 1.7012 | 1.7641 | 1.8115 | 4.3677 | 4.4565 | 4.6823 |
| (0.125, 0.5, 0.5) | 1.6825 | 1.7769 | 1.8115 | 4.3677 | 4.4310 | 5.0146 |
| (0.25, 0.5, −0.167) | 1.7437 | 1.7690 | 1.8114 | 4.4223 | 4.4677 | 5.2759 |
| (0.125, 0.333, 0.5) | 1.6884 | 1.7761 | 1.8112 | 4.3672 | 4.4402 | 4.9179 |
| (0.125, 0.167, 0.5) | 1.6921 | 1.7695 | 1.8109 | 4.3674 | 4.4537 | 4.8791 |
| (0.125, 0.5, −0.167) | 1.6820 | 1.7656 | 1.8108 | 4.3728 | 4.4446 | 5.0239 |
| (0.25, 0.167, −0.333) | 1.7401 | 1.7711 | 1.8108 | 4.4252 | 4.4674 | 5.1828 |
| (0.25, 0.167, −0.167) | 1.7434 | 1.7711 | 1.8108 | 4.4244 | 4.4682 | 4.9947 |
| (0.125, −0.333, 0.5) | 1.6797 | 1.7723 | 1.8107 | 4.3668 | 4.4293 | 5.0735 |
| (0.25, 0.5, −0.333) | 1.7477 | 1.7779 | 1.8107 | 4.4200 | 4.4637 | 5.2649 |
| (0.125, 0, −0.167) | 1.7070 | 1.7681 | 1.8103 | 4.3480 | 4.4492 | 4.6274 |
| (0, 0.333, 0.333) | 1.6606 | 1.7734 | 1.8102 | 4.3318 | 4.4279 | 4.7774 |
| (0.125, 0, 0.5) | 1.6910 | 1.7634 | 1.8101 | 4.3687 | 4.4516 | 4.9348 |
| (0, 0, 0.333) | 1.6707 | 1.7678 | 1.8100 | 4.3314 | 4.4536 | 4.6665 |
| (0, 0.167, 0.333) | 1.6702 | 1.7725 | 1.8100 | 4.3212 | 4.4378 | 4.6714 |
| (0, 0.5, 0.333) | 1.6504 | 1.7708 | 1.8099 | 4.3432 | 4.4250 | 4.9375 |
| (0.125, −0.333, −0.167) | 1.6877 | 1.7695 | 1.8099 | 4.3648 | 4.4438 | 4.8728 |
| (0.125, −0.167, 0.5) | 1.6845 | 1.7658 | 1.8098 | 4.3678 | 4.4363 | 5.0330 |
| (0, 0.167, −0.333) | 1.6613 | 1.7651 | 1.8097 | 4.3435 | 4.4465 | 4.8017 |
| (0.125, −0.167, −0.167) | 1.7000 | 1.7710 | 1.8097 | 4.3495 | 4.4459 | 4.6983 |
| (0, 0.333, −0.333) | 1.6506 | 1.7671 | 1.8095 | 4.3464 | 4.4305 | 4.9764 |
| (0.25, −0.333, −0.333) | 1.7489 | 1.7743 | 1.8095 | 4.4142 | 4.4635 | 5.2642 |
| (0.25, −0.333, −0.167) | 1.7489 | 1.7672 | 1.8095 | 4.4173 | 4.4684 | 5.2110 |
| (0.125, 0.167, −0.333) | 1.6914 | 1.7644 | 1.8090 | 4.3706 | 4.4563 | 4.9062 |
| (0.25, 0, −0.333) | 1.7464 | 1.7632 | 1.8090 | 4.4194 | 4.4646 | 5.1615 |
| (0, 0.5, 0.5) | 1.6483 | 1.7730 | 1.8088 | 4.3400 | 4.4210 | 4.9891 |
| (0.125, 0.333, −0.333) | 1.6839 | 1.7694 | 1.8088 | 4.3714 | 4.4462 | 5.0444 |
| (0.25, 0, −0.167) | 1.7524 | 1.7664 | 1.8087 | 4.4172 | 4.4686 | 4.9712 |
| (0.25, −0.167, −0.333) | 1.7497 | 1.7658 | 1.8085 | 4.4131 | 4.4637 | 5.2002 |
| (0, 0, 0.5) | 1.6631 | 1.7663 | 1.8083 | 4.3405 | 4.4544 | 4.8428 |
| (0, 0.333, 0.5) | 1.6517 | 1.7721 | 1.8083 | 4.3387 | 4.4256 | 4.9457 |
| (0.125, 0.5, −0.333) | 1.6801 | 1.7738 | 1.8083 | 4.3688 | 4.4366 | 5.0807 |
| (0.25, −0.167, −0.167) | 1.7525 | 1.7669 | 1.8082 | 4.4143 | 4.4696 | 5.0586 |
| (0, 0.167, 0.5) | 1.6592 | 1.7689 | 1.8081 | 4.3391 | 4.4413 | 4.8764 |
| (0.125, 0, −0.333) | 1.6948 | 1.7647 | 1.8081 | 4.3647 | 4.4494 | 4.8331 |
| (0.125, −0.333, −0.333) | 1.6829 | 1.7744 | 1.8080 | 4.3627 | 4.4346 | 4.9802 |
| (0.125, −0.167, −0.333) | 1.6901 | 1.7706 | 1.8075 | 4.3587 | 4.4383 | 4.8693 |

BoltzTraP2 returned 1.8681 eV for the valence band's top and 4.2406 eV for the conduction band's bottom. Their difference is a gap of 2.373 eV, against 2.297 eV in the run that relaxed the cell, which had rVV10 and other settings. A semilocal gap is too narrow, and a hybrid functional widens it by mixing in exact exchange. In separate runs in our DFT code, the dielectric-dependent hybrid of r²SCAN made this state's gap 2.921 eV wider than r²SCAN did, so for transport the two sides were moved that much further apart. That matters only for carriers that heat excites across it, and leaves the masses as they are.

A series can swing between its points, so 40 further k-points beside the edges were calculated and kept out of the fit:

| k | V1 calculated | V1 fitted | C1 calculated | C1 fitted |
| --- | --- | --- | --- | --- |
| (0.004, −0.012, −0.007) | 1.8154 | 1.8155 | 4.2411 | 4.2410 |
| (−0.02, −0.009, 0.019) | 1.8154 | 1.8154 | 4.2446 | 4.2445 |
| (−0.012, 0.032, −0.047) | 1.8154 | 1.8154 | 4.2513 | 4.2512 |
| (−0.051, 0.059, 0.038) | 1.8148 | 1.8148 | 4.2685 | 4.2686 |
| (0.004, −0.012, 0.159) | 1.8139 | 1.8138 | 4.2853 | 4.2853 |
| (−0.02, −0.009, 0.185) | 1.8126 | 1.8127 | 4.2981 | 4.2977 |
| (−0.012, 0.032, 0.12) | 1.8142 | 1.8142 | 4.2644 | 4.2645 |
| (−0.051, 0.059, 0.205) | 1.8111 | 1.8114 | 4.3064 | 4.3061 |
| (0.004, 0.155, −0.007) | 1.8154 | 1.8153 | 4.2909 | 4.2911 |
| (−0.02, 0.158, 0.019) | 1.8151 | 1.8151 | 4.2913 | 4.2914 |
| (−0.012, 0.199, −0.047) | 1.8151 | 1.8152 | 4.3199 | 4.3192 |
| (−0.051, 0.226, 0.038) | 1.8145 | 1.8146 | 4.3256 | 4.3249 |
| (0.004, 0.155, 0.159) | 1.8139 | 1.8139 | 4.2863 | 4.2864 |
| (−0.02, 0.158, 0.185) | 1.8125 | 1.8125 | 4.2960 | 4.2960 |
| (−0.012, 0.199, 0.12) | 1.8139 | 1.8140 | 4.2996 | 4.2992 |
| (−0.051, 0.226, 0.205) | 1.8109 | 1.8111 | 4.3212 | 4.3210 |
| (0.004, 0.155, 0.326) | 1.8102 | 1.8103 | 4.3199 | 4.3198 |
| (−0.02, 0.158, 0.352) | 1.8090 | 1.8091 | 4.3258 | 4.3259 |
| (−0.012, 0.199, 0.286) | 1.8106 | 1.8106 | 4.3162 | 4.3161 |
| (−0.051, 0.226, 0.371) | 1.8083 | 1.8085 | 4.3345 | 4.3347 |
| (−0.496, −0.012, 0.493) | 1.8640 | 1.8640 | 4.4432 | 4.4431 |
| (0.48, −0.009, −0.481) | 1.8632 | 1.8632 | 4.4430 | 4.4429 |
| (0.488, 0.032, 0.453) | 1.8638 | 1.8638 | 4.4433 | 4.4432 |
| (0.449, 0.059, −0.462) | 1.8595 | 1.8591 | 4.4432 | 4.4430 |
| (−0.496, 0.155, 0.493) | 1.8646 | 1.8646 | 4.4443 | 4.4443 |
| (0.48, 0.158, −0.481) | 1.8639 | 1.8639 | 4.4449 | 4.4449 |
| (0.488, 0.199, 0.453) | 1.8652 | 1.8652 | 4.4455 | 4.4455 |
| (0.449, 0.226, −0.462) | 1.8610 | 1.8605 | 4.4466 | 4.4465 |
| (−0.496, 0.322, 0.493) | 1.8666 | 1.8666 | 4.4471 | 4.4471 |
| (0.48, 0.325, −0.481) | 1.8661 | 1.8660 | 4.4478 | 4.4477 |
| (0.488, 0.365, 0.453) | 1.8673 | 1.8672 | 4.4480 | 4.4480 |
| (0.449, 0.392, −0.462) | 1.8630 | 1.8625 | 4.4484 | 4.4483 |
| (−0.496, 0.488, 0.326) | 1.8644 | 1.8643 | 4.4494 | 4.4494 |
| (0.48, 0.491, 0.352) | 1.8656 | 1.8656 | 4.4490 | 4.4490 |
| (0.488, −0.468, 0.286) | 1.8628 | 1.8628 | 4.4496 | 4.4496 |
| (0.449, −0.441, 0.371) | 1.8630 | 1.8628 | 4.4472 | 4.4472 |
| (−0.496, 0.488, 0.493) | 1.8681 | 1.8681 | 4.4486 | 4.4486 |
| (0.48, 0.491, −0.481) | 1.8674 | 1.8672 | 4.4485 | 4.4485 |
| (0.488, −0.468, 0.453) | 1.8676 | 1.8675 | 4.4485 | 4.4485 |
| (0.449, −0.441, −0.462) | 1.8629 | 1.8624 | 4.4469 | 4.4468 |

Over all the bands, weighted by how near each level is to its edge, the root mean square miss is 0.3 meV. The series doesn't overshoot the calculated edges.

### Valleys and band edges

A valley is a minimum of a band's distance from the gap. Minima with a barrier of under 15 meV between them count as one valley, which is placed at a point of symmetry if it holds one, and its depth is that of its lowest point. These lie within 0.3 eV of their edge. Copies are those that symmetry makes, less any that are joined in that way, and more copies or bands hold more carriers at the same energy.

| Carriers | k | Depth (eV) | Copies | Bands |
| --- | --- | --- | --- | --- |
| holes | (0.5, 0.5, 0.5) | 0.000 | 1 | 1 |
| holes | (0.5, 0.5, 0.5) | 0.056 | 1 | 1 |
| holes | (0.5, 0.5, 0.5) | 0.099 | 1 | 1 |
| electrons | (0, 0, 0) | 0.000 | 1 | 1 |
| electrons | (0, 0.5, 0.5) | 0.180 | 1 | 1 |
| electrons | (0, 0, 0) | 0.229 | 1 | 1 |

The highest valence band is 0.06 eV wide among the calculated points, and the lowest conduction band 0.21 eV.

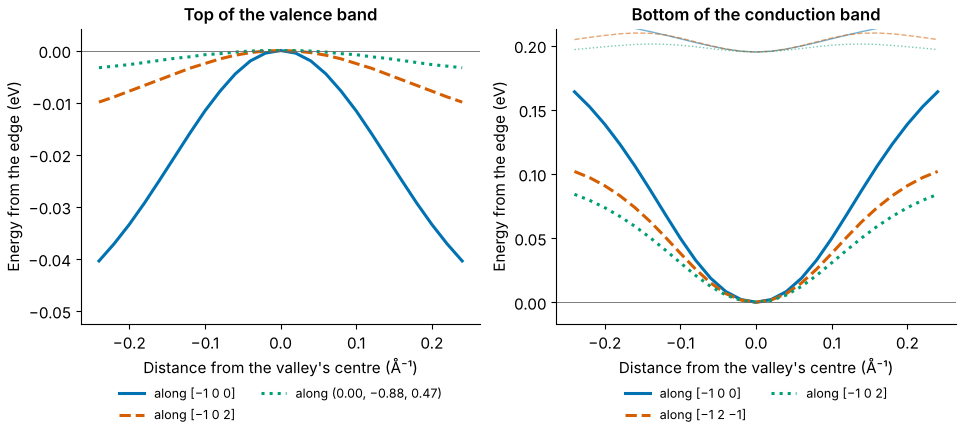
The interpolated bands of Na15TaVSbO15 (F3) near each edge, in r²SCAN, along the three principal axes of that side's conductivity. Thick lines are the band at the edge, and thin ones any of the next three that come into view. The two panels have their own scales.

The band at the holes' edge, in eV from that edge, through k = (0.5, 0.5, 0.5):

| Distance (Å⁻¹) | Along [−1 0 0] | Along [−1 0 2] | Along (0.00, −0.88, 0.47) |
| --- | --- | --- | --- |
| −0.24 | −0.0404 | −0.0099 | −0.0033 |
| −0.22 | −0.0371 | −0.0089 | −0.0030 |
| −0.20 | −0.0334 | −0.0078 | −0.0027 |
| −0.18 | −0.0293 | −0.0067 | −0.0023 |
| −0.16 | −0.0249 | −0.0056 | −0.0019 |
| −0.14 | −0.0204 | −0.0045 | −0.0015 |
| −0.12 | −0.0159 | −0.0034 | −0.0012 |
| −0.10 | −0.0116 | −0.0025 | −0.0008 |
| −0.08 | −0.0078 | −0.0016 | −0.0006 |
| −0.06 | −0.0045 | −0.0009 | −0.0003 |
| −0.04 | −0.0020 | −0.0004 | −0.0001 |
| −0.02 | −0.0005 | −0.0001 | 0.0000 |
| 0.00 | 0.0000 | 0.0000 | 0.0000 |
| 0.02 | −0.0005 | −0.0001 | 0.0000 |
| 0.04 | −0.0020 | −0.0004 | −0.0001 |
| 0.06 | −0.0045 | −0.0009 | −0.0003 |
| 0.08 | −0.0078 | −0.0016 | −0.0006 |
| 0.10 | −0.0116 | −0.0025 | −0.0008 |
| 0.12 | −0.0159 | −0.0034 | −0.0012 |
| 0.14 | −0.0204 | −0.0045 | −0.0015 |
| 0.16 | −0.0249 | −0.0056 | −0.0019 |
| 0.18 | −0.0293 | −0.0067 | −0.0023 |
| 0.20 | −0.0334 | −0.0078 | −0.0027 |
| 0.22 | −0.0371 | −0.0089 | −0.0030 |
| 0.24 | −0.0404 | −0.0099 | −0.0033 |

Its rise is its mean move away from the gap at ±0.04 Å⁻¹, and a parabola has m/mₑ = 3.81 eV Å² × k² over that rise. These masses are the fitted series' at this one point, and the next section's average over all the warm carriers.

| Along | Rise (meV) | Mass (mₑ) |
| --- | --- | --- |
| [−1 0 0] | 2.00 | 3.0 |
| [−1 0 2] | 0.40 | 15 |
| (0.00, −0.88, 0.47) | 0.10 | flat |

The band at the electrons' edge, in eV from that edge, through k = (0, 0, 0):

| Distance (Å⁻¹) | Along [−1 0 0] | Along [−1 2 −1] | Along [−1 0 2] |
| --- | --- | --- | --- |
| −0.24 | 0.1640 | 0.1019 | 0.0841 |
| −0.22 | 0.1523 | 0.0971 | 0.0794 |
| −0.20 | 0.1387 | 0.0908 | 0.0737 |
| −0.18 | 0.1232 | 0.0830 | 0.0669 |
| −0.16 | 0.1061 | 0.0737 | 0.0591 |
| −0.14 | 0.0876 | 0.0629 | 0.0503 |
| −0.12 | 0.0685 | 0.0508 | 0.0407 |
| −0.10 | 0.0498 | 0.0381 | 0.0307 |
| −0.08 | 0.0328 | 0.0258 | 0.0209 |
| −0.06 | 0.0187 | 0.0150 | 0.0123 |
| −0.04 | 0.0083 | 0.0067 | 0.0056 |
| −0.02 | 0.0021 | 0.0017 | 0.0014 |
| 0.00 | 0.0000 | 0.0000 | 0.0000 |
| 0.02 | 0.0021 | 0.0017 | 0.0014 |
| 0.04 | 0.0083 | 0.0067 | 0.0056 |
| 0.06 | 0.0187 | 0.0150 | 0.0123 |
| 0.08 | 0.0328 | 0.0258 | 0.0209 |
| 0.10 | 0.0498 | 0.0381 | 0.0307 |
| 0.12 | 0.0685 | 0.0508 | 0.0407 |
| 0.14 | 0.0876 | 0.0629 | 0.0503 |
| 0.16 | 0.1061 | 0.0737 | 0.0591 |
| 0.18 | 0.1232 | 0.0830 | 0.0669 |
| 0.20 | 0.1387 | 0.0908 | 0.0737 |
| 0.22 | 0.1523 | 0.0971 | 0.0794 |
| 0.24 | 0.1640 | 0.1019 | 0.0841 |

Its rises and masses are found in the same way.

| Along | Rise (meV) | Mass (mₑ) |
| --- | --- | --- |
| [−1 0 0] | 8.30 | 0.73 |
| [−1 2 −1] | 6.70 | 0.91 |
| [−1 0 2] | 5.60 | 1.1 |

### Effective masses

The mass that counts for conduction averages over every valley and band that the carriers occupy. With one time τ between collisions, σ = ne²τ/m, so the calculated σ/τ and n give the tensor 1/m without any knowledge of τ.

For holes at 300 K, BoltzTraP2 returned these densities and conductivities, with σ/τ in 10¹⁶ S/(m s):

| Fermi level into the band (eV) | Holes per cm³ | xx | xy | xz | yy | yz | zz |
| --- | --- | --- | --- | --- | --- | --- | --- |
| −0.300 | 1.28×10¹⁶ | 0.0034 | 0.0000 | −0.0001 | 0.0001 | 0.0001 | 0.0003 |
| −0.280 | 2.77×10¹⁶ | 0.0074 | −0.0001 | −0.0002 | 0.0003 | 0.0002 | 0.0006 |
| −0.260 | 6.00×10¹⁶ | 0.0161 | −0.0002 | −0.0004 | 0.0006 | 0.0005 | 0.0012 |
| −0.240 | 1.30×10¹⁷ | 0.0350 | −0.0004 | −0.0009 | 0.0013 | 0.0010 | 0.0027 |
| −0.220 | 2.82×10¹⁷ | 0.0759 | −0.0009 | −0.0019 | 0.0029 | 0.0022 | 0.0058 |
| −0.200 | 6.11×10¹⁷ | 0.1644 | −0.0020 | −0.0041 | 0.0063 | 0.0047 | 0.0125 |
| −0.180 | 1.32×10¹⁸ | 0.3562 | −0.0042 | −0.0088 | 0.0136 | 0.0102 | 0.0271 |
| −0.160 | 2.87×10¹⁸ | 0.7715 | −0.0092 | −0.0191 | 0.0295 | 0.0222 | 0.0587 |
| −0.140 | 6.22×10¹⁸ | 1.6694 | −0.0199 | −0.0413 | 0.0638 | 0.0479 | 0.1269 |
| −0.120 | 1.34×10¹⁹ | 3.6047 | −0.0429 | −0.0890 | 0.1380 | 0.1035 | 0.2741 |
| −0.100 | 2.90×10¹⁹ | 7.7487 | −0.0918 | −0.1908 | 0.2977 | 0.2222 | 0.5894 |
| −0.080 | 6.24×10¹⁹ | 16.4993 | −0.1941 | −0.4036 | 0.6384 | 0.4721 | 1.2560 |

Between those rows, the 1.0×10¹⁷ holes per cm³ of a net doping of 10¹⁷ have this σ/τ, in the same unit:

```
    0.026899    -0.000321    -0.000666
   -0.000321     0.001027     0.000773
   -0.000666     0.000773     0.002045
```

Dividing by ne²/mₑ = 0.2818, also in that unit, gives 1/m in 1/mₑ:

```
    0.09546    -0.00114    -0.00236
   -0.00114     0.00364     0.00274
   -0.00236     0.00274     0.00726
```

Its principal masses are 10 along [1 0 0], over 30 along [−1 0 2] and over 30 along (0.00, 0.88, −0.47). The conductivity mass of grains side by side is their harmonic mean, 28.2 mₑ. The Fermi level lies 0.247 eV from the edge, inside the gap, where one parabolic band of free electrons would hold 1.79×10¹⁵ per cm³. The density-of-states mass is therefore (1.00×10¹⁷/1.79×10¹⁵)^(2/3) = 14.6 mₑ.

With four different tenths of the k-points left out of the fit, though never the two at the edges, the conductivity mass is 28.31, 28.29, 28.33 and 28.28. Its largest change, 0.12 mₑ, is taken as the error from the sampling.

For electrons at 300 K, BoltzTraP2 returned these densities and conductivities, with σ/τ in 10¹⁶ S/(m s):

| Fermi level into the band (eV) | Electrons per cm³ | xx | xy | xz | yy | yz | zz |
| --- | --- | --- | --- | --- | --- | --- | --- |
| −0.210 | 1.46×10¹⁶ | 0.0278 | 0.0013 | 0.0001 | 0.0126 | −0.0018 | 0.0103 |
| −0.190 | 3.16×10¹⁶ | 0.0603 | 0.0028 | 0.0002 | 0.0274 | −0.0039 | 0.0223 |
| −0.170 | 6.84×10¹⁶ | 0.1307 | 0.0061 | 0.0004 | 0.0594 | −0.0084 | 0.0483 |
| −0.150 | 1.48×10¹⁷ | 0.2833 | 0.0132 | 0.0008 | 0.1286 | −0.0183 | 0.1046 |
| −0.130 | 3.21×10¹⁷ | 0.6133 | 0.0285 | 0.0017 | 0.2784 | −0.0396 | 0.2263 |
| −0.110 | 6.95×10¹⁷ | 1.3263 | 0.0617 | 0.0037 | 0.6013 | −0.0856 | 0.4888 |
| −0.090 | 1.50×10¹⁸ | 2.8602 | 0.1331 | 0.0079 | 1.2933 | −0.1845 | 1.0511 |
| −0.070 | 3.24×10¹⁸ | 6.1323 | 0.2854 | 0.0169 | 2.7576 | −0.3953 | 2.2403 |
| −0.050 | 6.92×10¹⁸ | 12.9929 | 0.6046 | 0.0356 | 5.7748 | −0.8366 | 4.6876 |
| −0.030 | 1.46×10¹⁹ | 26.9077 | 1.2513 | 0.0724 | 11.6775 | −1.7276 | 9.4628 |
| −0.010 | 3.02×10¹⁹ | 53.5663 | 2.4818 | 0.1391 | 22.1970 | −3.4125 | 17.9274 |
| +0.010 | 6.03×10¹⁹ | 100.6070 | 4.6006 | 0.2445 | 38.3717 | −6.2807 | 30.8042 |

Between those rows, the 1.0×10¹⁷ electrons per cm³ of a net doping of 10¹⁷ have this σ/τ, in the same unit:

```
    0.1910     0.0089     0.0005
    0.0089     0.0868    -0.0123
    0.0005    -0.0123     0.0705
```

Dividing by ne²/mₑ = 0.2818, also in that unit, gives 1/m in 1/mₑ:

```
    0.678     0.032     0.002
    0.032     0.308    -0.044
    0.002    -0.044     0.250
```

Its principal masses are 1.5 along [1 0 0], 3.0 along [−1 2 −1] and 4.4 along [−1 0 2]. The conductivity mass of grains side by side is their harmonic mean, 2.43 mₑ. The Fermi level lies 0.160 eV from the edge, inside the gap, where one parabolic band of free electrons would hold 5.11×10¹⁶ per cm³. The density-of-states mass is therefore (1.00×10¹⁷/5.11×10¹⁶)^(2/3) = 1.57 mₑ.

With four different tenths of the k-points left out of the fit, though never the two at the edges, the conductivity mass is 2.436, 2.431, 2.426 and 2.441. Its largest change, 0.013 mₑ, is taken as the error from the sampling. BoltzTraP2's four fits and sums, for both carriers, took 13 s on 4 CPUs (Intel Xeon).

Hotter carriers reach further from the edge, where a band is no longer a parabola and other valleys begin:

| Carriers | T (K) | Lightest | Middle | Heaviest | Conductivity mass | Density-of-states mass |
| --- | --- | --- | --- | --- | --- | --- |
| holes | 300 | 10.5 | over 30 | over 30 | 28.2 | 14.6 |
| holes | 600 | 20.9 | over 30 | over 30 | over 30 | 13.1 |
| holes | 900 | 28.2 | over 30 | over 30 | over 30 | 11.4 |
| electrons | 300 | 1.47 | 3.04 | 4.42 | 2.43 | 1.57 |
| electrons | 600 | 3.82 | 14.0 | 21.6 | 7.91 | 2.91 |
| electrons | 900 | 6.50 | 26.9 | over 30 | 13.7 | 3.64 |

### The undoped crystal

A band holds carriers as N = 2(m kT/2πħ²)^(3/2) levels at its edge would, with m the density-of-states mass above. Heat then excites nᵢ = √(N_c N_v) exp(−E_g/2kT) of each kind. The gap is 2.373 + 2.921 = 5.294 eV, with the correction from the dielectric-dependent hybrid of r²SCAN, and is kept at its value for atoms at rest. Hybrids differ in how much exact exchange they mix in, and so in the gap. In the calculation of this polymorph's optics, HSE06 widens it by 3.447 − 2.297 = 1.150 eV. That would multiply nᵢ at 300 K by exp((2.921 − 1.150) eV/2kT), which is about 7.5×10¹⁴, and shows how uncertain nᵢ is.

| T (K) | N_c (per cm³) | N_v (per cm³) | E_g/2kT | nᵢ (per cm³) | Fermi level above the valence top (eV) |
| --- | --- | --- | --- | --- | --- |
| 300 | 4.91×10¹⁹ | 1.40×10²¹ | 102.38 | 9.02×10⁻²⁵ | 2.690 |
| 600 | 3.53×10²⁰ | 3.37×10²¹ | 51.19 | 0.0640 | 2.705 |
| 900 | 9.07×10²⁰ | 5.04×10²¹ | 34.13 | 3.23×10⁶ | 2.713 |

### Limits

A mass's error bar is its largest change when a tenth of the k-points is left out of the fit. That covers the sampling alone, and not the functional or the model. Along [−1 2 −1] and [−1 0 2] the electrons' mass is over 3, so their motion that way would be by hopping, and band transport's values along it aren't to be believed. No Boltzmann mobility is given for holes. The holes' conductivity mass is over 3 electron masses, so they would go only about an atomic spacing between collisions, and band transport doesn't describe them. No Boltzmann mobility is given for electrons. It would need the static permittivity and the elastic constants of this cell from DFT. Whether the crystal can be doped is a question for its defects.

## Thermoelectric transport in Na15TaVSbO15 (F3)

The bands are VASP's, in r²SCAN, with a Hubbard U where the polymorph has one.

The values are those of state F3-1, which stands for the polymorph. The bands, and any rates of scattering, are those of the calculation of the carriers.

### From the bands alone

The Seebeck coefficient S is the mean entropy that a carrier takes with it, over its charge. It depends on how the time between collisions changes with energy, and not on its size, so with few carriers, all of one kind, the bands nearly settle it. Rigid bands are filled to each doping. Two simple models show how much it hangs on the scattering: one time for all carriers, and a rate in proportion to the density of states, as sound waves give. σ/τ is the conductivity for each second of that one time. A mean S is tr(σS)/tr σ, in which each direction counts by its conductivity, so off-diagonal terms can put it outside the three entries shown. The second model's rate can turn the sign of S, which is that model's doing and no prediction. Where heat excites about as many carriers as the doping gives, electrons and holes cancel in S, which then hangs on the gap and on the ratio of their times.

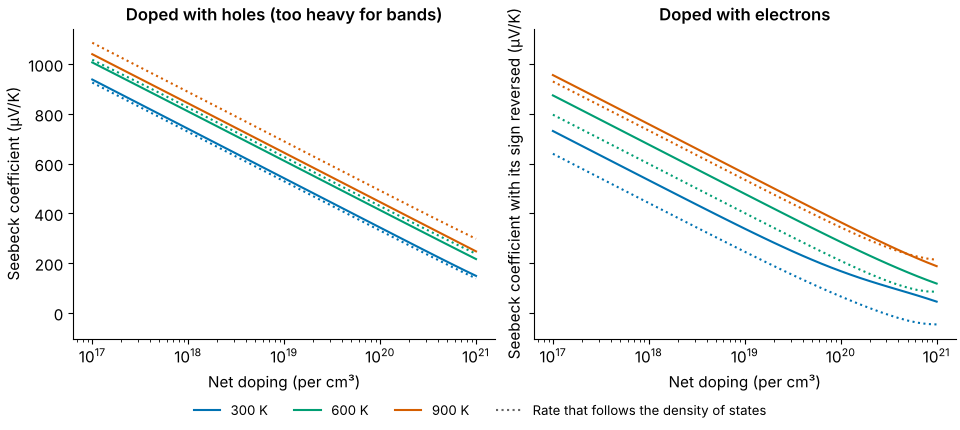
The Seebeck coefficient of Na15TaVSbO15 (F3) from its bands alone, for grains side by side. Solid lines give every carrier the same time between collisions, and dotted ones a rate of scattering in proportion to the density of states. Where the carriers are too heavy for bands, the values are only formal.

With holes, which are too heavy for band transport, so that these are formal values, BoltzTraP2's sums give the following, with S in μV/K:

| T (K) | Net doping per cm³ | Fermi level into the band (eV) | S xx | S yy | S zz | Mean S | Mean S in the second model | σ/τ (S/(m s)) |
| --- | --- | --- | --- | --- | --- | --- | --- | --- |
| 300 | 10¹⁷ | −0.247 | +935 | +1059 | +966 | +938 | +926 | 9.99×10¹³ |
| 300 | 3×10¹⁷ | −0.218 | +841 | +964 | +871 | +844 | +831 | 3.00×10¹⁴ |
| 300 | 10¹⁸ | −0.187 | +737 | +860 | +767 | +740 | +728 | 9.99×10¹⁴ |
| 300 | 3×10¹⁸ | −0.159 | +642 | +765 | +672 | +645 | +633 | 2.99×10¹⁵ |
| 300 | 10¹⁹ | −0.128 | +538 | +662 | +569 | +542 | +529 | 9.96×10¹⁵ |
| 300 | 3×10¹⁹ | −0.099 | +444 | +567 | +474 | +447 | +435 | 2.97×10¹⁶ |
| 300 | 10²⁰ | −0.068 | +340 | +463 | +371 | +343 | +331 | 9.73×10¹⁶ |
| 300 | 3×10²⁰ | −0.038 | +246 | +368 | +278 | +249 | +238 | 2.77×10¹⁷ |
| 300 | 10²¹ | −0.002 | +145 | +260 | +178 | +149 | +139 | 7.70×10¹⁷ |
| 600 | 10¹⁷ | −0.539 | +1005 | +1052 | +1012 | +1007 | +1018 | 5.14×10¹³ |
| 600 | 3×10¹⁷ | −0.482 | +911 | +958 | +917 | +913 | +927 | 1.54×10¹⁴ |
| 600 | 10¹⁸ | −0.420 | +808 | +854 | +813 | +810 | +825 | 5.15×10¹⁴ |
| 600 | 3×10¹⁸ | −0.363 | +713 | +759 | +719 | +715 | +731 | 1.55×10¹⁵ |
| 600 | 10¹⁹ | −0.301 | +610 | +656 | +615 | +612 | +627 | 5.15×10¹⁵ |
| 600 | 3×10¹⁹ | −0.244 | +515 | +561 | +520 | +517 | +533 | 1.54×10¹⁶ |
| 600 | 10²⁰ | −0.181 | +412 | +457 | +416 | +413 | +430 | 5.09×10¹⁶ |
| 600 | 3×10²⁰ | −0.123 | +317 | +361 | +321 | +319 | +336 | 1.49×10¹⁷ |
| 600 | 10²¹ | −0.056 | +215 | +253 | +216 | +217 | +238 | 4.61×10¹⁷ |
| 900 | 10¹⁷ | −0.840 | +1041 | +1053 | +1026 | +1040 | +1086 | 3.82×10¹³ |
| 900 | 3×10¹⁷ | −0.755 | +946 | +959 | +933 | +946 | +992 | 1.15×10¹⁴ |
| 900 | 10¹⁸ | −0.661 | +843 | +856 | +830 | +842 | +888 | 3.82×10¹⁴ |
| 900 | 3×10¹⁸ | −0.576 | +748 | +762 | +736 | +748 | +794 | 1.15×10¹⁵ |
| 900 | 10¹⁹ | −0.483 | +645 | +658 | +632 | +644 | +690 | 3.82×10¹⁵ |
| 900 | 3×10¹⁹ | −0.397 | +550 | +563 | +537 | +550 | +595 | 1.14×10¹⁶ |
| 900 | 10²⁰ | −0.303 | +446 | +459 | +434 | +446 | +492 | 3.79×10¹⁶ |
| 900 | 3×10²⁰ | −0.217 | +352 | +364 | +338 | +351 | +398 | 1.12×10¹⁷ |
| 900 | 10²¹ | −0.118 | +248 | +257 | +233 | +248 | +298 | 3.57×10¹⁷ |

With four different tenths of the k-points left out of the fit, the mean S at 300 K and 10¹⁹ holes per cm³ is +541.5, +541.2, +541.5 and +541.4.

With electrons, BoltzTraP2's sums give the following, with S in μV/K:

| T (K) | Net doping per cm³ | Fermi level into the band (eV) | S xx | S yy | S zz | Mean S | Mean S in the second model | σ/τ (S/(m s)) |
| --- | --- | --- | --- | --- | --- | --- | --- | --- |
| 300 | 10¹⁷ | −0.160 | −766 | −690 | −687 | −731 | −640 | 1.16×10¹⁵ |
| 300 | 3×10¹⁷ | −0.132 | −671 | −596 | −592 | −637 | −545 | 3.48×10¹⁵ |
| 300 | 10¹⁸ | −0.101 | −568 | −492 | −489 | −533 | −442 | 1.16×10¹⁶ |
| 300 | 3×10¹⁸ | −0.072 | −474 | −398 | −395 | −440 | −348 | 3.44×10¹⁶ |
| 300 | 10¹⁹ | −0.040 | −373 | −296 | −292 | −339 | −246 | 1.12×10¹⁷ |
| 300 | 3×10¹⁹ | −0.010 | −286 | −206 | −202 | −251 | −157 | 3.11×10¹⁷ |
| 300 | 10²⁰ | +0.025 | −203 | −113 | −109 | −168 | −66 | 8.41×10¹⁷ |
| 300 | 3×10²⁰ | +0.062 | −138 | −35 | −29 | −107 | +5 | 1.74×10¹⁸ |
| 300 | 10²¹ | +0.111 | −61 | +39 | +50 | −46 | +46 | 3.09×10¹⁸ |
| 600 | 10¹⁷ | −0.422 | −892 | −840 | −837 | −875 | −797 | 3.56×10¹⁴ |
| 600 | 3×10¹⁷ | −0.366 | −797 | −746 | −743 | −780 | −703 | 1.07×10¹⁵ |
| 600 | 10¹⁸ | −0.303 | −693 | −643 | −640 | −677 | −599 | 3.56×10¹⁵ |
| 600 | 3×10¹⁸ | −0.246 | −599 | −548 | −546 | −582 | −505 | 1.07×10¹⁶ |
| 600 | 10¹⁹ | −0.184 | −495 | −445 | −443 | −479 | −402 | 3.53×10¹⁶ |
| 600 | 3×10¹⁹ | −0.127 | −402 | −352 | −349 | −385 | −308 | 1.04×10¹⁷ |
| 600 | 10²⁰ | −0.063 | −300 | −253 | −251 | −285 | −210 | 3.28×10¹⁷ |
| 600 | 3×10²⁰ | −0.003 | −211 | −173 | −172 | −200 | −130 | 8.54×10¹⁷ |
| 600 | 10²¹ | +0.071 | −118 | −124 | −127 | −118 | −85 | 2.00×10¹⁸ |
| 900 | 10¹⁷ | −0.707 | −948 | −977 | −981 | −956 | −930 | 2.05×10¹⁴ |
| 900 | 3×10¹⁷ | −0.622 | −854 | −883 | −887 | −862 | −836 | 6.16×10¹⁴ |
| 900 | 10¹⁸ | −0.528 | −751 | −779 | −784 | −759 | −733 | 2.05×10¹⁵ |
| 900 | 3×10¹⁸ | −0.443 | −656 | −685 | −690 | −664 | −639 | 6.15×10¹⁵ |
| 900 | 10¹⁹ | −0.349 | −552 | −582 | −586 | −561 | −535 | 2.05×10¹⁶ |
| 900 | 3×10¹⁹ | −0.264 | −458 | −488 | −493 | −467 | −442 | 6.10×10¹⁶ |
| 900 | 10²⁰ | −0.170 | −355 | −389 | −394 | −365 | −344 | 1.98×10¹⁷ |
| 900 | 3×10²⁰ | −0.081 | −263 | −307 | −313 | −275 | −265 | 5.58×10¹⁷ |
| 900 | 10²¹ | +0.022 | −166 | −242 | −251 | −188 | −214 | 1.55×10¹⁸ |

With four different tenths of the k-points left out of the fit, the mean S at 300 K and 10¹⁹ electrons per cm³ is −339.0, −338.9, −338.7 and −338.7.

### Limits

The error bar on a Seebeck coefficient from the bands alone is its largest change when a tenth of the k-points is left out of the fit. That covers the sampling alone, and not the functional or the model. Along [−1 2 −1] and [−1 0 2] the electrons' mass is over 3, so their motion that way would be by hopping, and band transport's values along it aren't to be believed. No power factor is given for holes. The holes' conductivity mass is over 3 electron masses, so they would go only about an atomic spacing between collisions, and band transport doesn't describe them. No power factor is given for electrons. It would need the static permittivity and the elastic constants of this cell from DFT. The holes are so heavy that they may hop, and the Seebeck coefficient of a band then doesn't apply. The bands are taken as rigid, and as they are at 0 K. Whether the crystal can be doped so far, or survives these temperatures, isn't decided here.
